# Simulated properties of Ca3Sc2P4O16, polymorph F3

The nominal charges in Ca3Sc2P4O16 are Ca +2, Sc +3, P +5 and O -2. A structure search gave the polymorphs and their orderings their names. “The learned potential” is the interatomic potential of that search. Our DFT code, like VASP, is a plane-wave DFT code. These logs supplement a report on the compound, whose other calculations supply the inputs that aren't derived here.

F3-1, one ordering of polymorph F3, as relaxed in r²SCAN+rVV10 with no U, in fractional coordinates:
P1; a 4.874, b 8.643, c 8.752, α 116.4, β 95.6, γ 102.3
Ca 0.071 0.015 0.263
Ca 0.487 0.756 0.361
Ca 0.664 0.279 0.655
Sc 0.827 0.720 0.748
Sc 0.130 0.274 0.042
P 0.488 0.972 0.033
P 0.077 0.011 0.604
P 0.735 0.547 0.037
P 0.186 0.456 0.486
O 0.929 0.831 0.594
O 0.239 0.821 0.889
O 0.953 0.707 0.193
O 0.941 0.487 0.587
O 0.546 0.933 0.186
O 0.191 0.166 0.790
O 0.068 0.395 0.292
O 0.670 0.583 0.881
O 0.393 0.146 0.107
O 0.854 0.048 0.501
O 0.456 0.504 0.100
O 0.294 0.308 0.497
O 0.833 0.374 0.958
O 0.431 0.632 0.562
O 0.772 0.994 0.965
O 0.326 0.994 0.511
Ca has 6 or 8 O at 2.25–2.77 Å (uncounted ones from 2.71); Sc has 6 O at 2.02–2.42 Å; P has 4 O at 1.52–1.57 Å.
By those neighbours, the Ca polyhedra share corners and edges with one another and form chains; the Sc polyhedra share corners with one another and form isolated groups; no two P share an anion. All the bonds between cations and anions together form a three-dimensional network.

A calculation below may use another cell or other axes, or relax the structure again.

## Charges and bonding of Ca3Sc2P4O16 in polymorph F3

Values are for ordering F3-1 (P1) alone. It stands for 100% of this polymorph's weight at 300 K, which includes any orderings that have no DFT of their own.

Bader's analysis divides space at the surfaces across which the electron density has no gradient, so that each nucleus has a basin. The basins were found in the density of all electrons, rebuilt from the projector-augmented waves, with the weights of Yu and Trinkle in critic2. The smooth valence density was then added up in them, since a grid can't resolve the cusps at the nuclei.

The cell has 25 atoms, and these vectors in Å, which fix the axes x, y and z and all fractional coordinates: a₁ = (4.8735, 0.0119, -0.0055); a₂ = (-1.8655, 8.4388, 0.0189); a₃ = (-0.8322, -4.1866, 7.6402). The density is that of r²SCAN+rVV10 in VASP at 600 eV, on a 5×3×3 mesh of k-points, and is tabulated on a grid of 72×128×128 points.

```
       N       E                     dE             d eps       ncg     rms          rms(c)
DAV:   1    -0.269350762324E+03   -0.26935E+03   -0.60198E+00  8896   0.180E+01    0.303E+00
DAV:   2    -0.269192602335E+03    0.15816E+00   -0.76667E-01  8984   0.893E+00    0.185E+00
DAV:   3    -0.269190165770E+03    0.24366E-02   -0.22897E-01  9696   0.271E+00    0.150E+00
DAV:   4    -0.269193406871E+03   -0.32411E-02   -0.63104E-02  9096   0.174E+00    0.717E-01
DAV:   5    -0.269189011367E+03    0.43955E-02   -0.12310E-02  9064   0.820E-01    0.262E-01
DAV:   6    -0.269189049275E+03   -0.37909E-04   -0.47708E-03  9208   0.445E-01    0.847E-02
DAV:   7    -0.269189058751E+03   -0.94756E-05   -0.33451E-04  9392   0.118E-01    0.654E-02
DAV:   8    -0.269189037710E+03    0.21041E-04   -0.12334E-05  4728   0.428E-02    0.527E-02
DAV:   9    -0.269189018721E+03    0.18989E-04   -0.21292E-04  8416   0.841E-02    0.170E-02
DAV:  10    -0.269189012231E+03    0.64902E-05   -0.12051E-05  4576   0.484E-02
   1 F= -.26918901E+03 E0= -.26918901E+03  d E =-.109439E-20
```

This is critic2's table, with the atoms in order of atomic number. Volumes are in bohr³, each of 0.14818 Å³. The last column has the valence electrons in each basin, and the columns cp, ncp and mult, which label the sites, aren't used. Nor are Pop and Lap, the sums of the whole density and its Laplacian, which the cusps spoil.

```
* Integrated atomic properties
# Integrable properties 1 to 4
# Id   cp   ncp   Name  Z   mult     Volume            Pop             Lap          electrons
  1    1    1      O    8   --   1.02832717E+02  9.53000170E+00  7.34021952E-01  7.51021947E+00
  2    2    2      O    8   --   1.07002333E+02  9.51243422E+00  9.78681108E-03  7.49063739E+00
  3    3    3      O    8   --   1.08370079E+02  9.52062053E+00  3.20428630E-01  7.53569576E+00
  4    4    4      O    8   --   1.08697475E+02  9.50493441E+00 -2.55179521E-01  7.50557944E+00
  5    5    5      O    8   --   1.04242935E+02  9.52420882E+00  7.46215585E-01  7.54131446E+00
  6    6    6      O    8   --   1.09208593E+02  9.54038851E+00  2.06909481E-01  7.52069252E+00
  7    7    7      O    8   --   1.15678891E+02  9.50385219E+00  2.57845254E-01  7.50656725E+00
  8    8    8      O    8   --   1.08036429E+02  9.52181778E+00  2.33931269E+00  7.51508051E+00
  9    9    9      O    8   --   1.05647306E+02  9.49950718E+00  1.62617967E+00  7.50808228E+00
  10   10   10     O    8   --   8.82703805E+01  9.53692026E+00 -9.76372003E-01  7.53444518E+00
  11   11   11     O    8   --   1.05392107E+02  9.51132179E+00  4.83948004E-01  7.50368270E+00
  12   12   12     O    8   --   1.03925727E+02  9.52906221E+00 -1.82364932E+00  7.54062828E+00
  13   13   13     O    8   --   1.05329892E+02  9.53434263E+00  4.02280657E-01  7.51565898E+00
  14   14   14     O    8   --   1.04770157E+02  9.70272040E+00 -1.52479517E+00  7.51399947E+00
  15   15   15     O    8   --   1.09570346E+02  9.51184263E+00  1.23304440E+00  7.54075540E+00
  16   16   16     O    8   --   9.32284437E+01  9.52203458E+00  5.37628142E-01  7.53732192E+00
  17   17   17     P    15  --   2.04838281E+01  1.13892199E+01 -9.98079804E-01  1.27290331E+00
  18   18   18     P    15  --   1.93645390E+01  1.09308655E+01 -2.82415841E-01  1.23914424E+00
  19   19   19     P    15  --   2.04554255E+01  1.15774843E+01 -3.50123422E+00  1.25768479E+00
  20   20   20     P    15  --   2.06021910E+01  1.11763196E+01  1.78608985E+00  1.25390238E+00
  21   21   21     Ca   20  --   7.99378682E+01  1.86650099E+01 -2.34379209E+00  8.36699257E+00
  22   22   22     Ca   20  --   8.27938709E+01  1.92223591E+01  1.60065688E+00  8.33201778E+00
  23   23   23     Ca   20  --   8.24770613E+01  1.90115492E+01 -1.37376918E-01  8.35349245E+00
  24   24   24     Sc   21  --   5.88607481E+01  1.82398642E+01 -2.05520465E-01  8.80097023E+00
  25   25   25     Sc   21  --   5.84544736E+01  1.83076314E+01 -2.35932654E-01  8.80253119E+00
------------------------------------------------------------------------------------------------
  Sum                            2.12363382E+03  2.91026313E+02 -2.21089813E-12  1.68000000E+02
```

critic2 took 6.3 s, reading the grids included, with 16 threads (AMD EPYC).

The basins hold 168.000 of the cell's 168 valence electrons, and fill 314.69 of its 314.69 Å³. An atom's charge is the valence count that the calculation gives it, less the electrons N in its basin. Its radius is that of a sphere of the basin's volume.

| Site | Atoms | Fractional position | Valence | N | Charge (e) | Volume (Å³) | Radius (Å) |
| --- | --- | --- | --- | --- | --- | --- | --- |
| Ca1 | 1 | 0.071 0.015 0.263 | 10 | 8.367 | +1.633 | 11.85 | 1.41 |
| Ca2 | 1 | 0.487 0.756 0.361 | 10 | 8.332 | +1.668 | 12.27 | 1.43 |
| Ca3 | 1 | 0.664 0.279 0.655 | 10 | 8.354 | +1.646 | 12.22 | 1.43 |
| Sc1 | 1 | 0.827 0.720 0.748 | 11 | 8.801 | +2.199 | 8.72 | 1.28 |
| Sc2 | 1 | 0.130 0.274 0.042 | 11 | 8.803 | +2.197 | 8.66 | 1.27 |
| P1 | 1 | 0.488 0.972 0.033 | 5 | 1.273 | +3.727 | 3.04 | 0.90 |
| P2 | 1 | 0.077 0.011 0.604 | 5 | 1.239 | +3.761 | 2.87 | 0.88 |
| P3 | 1 | 0.735 0.547 0.037 | 5 | 1.258 | +3.742 | 3.03 | 0.90 |
| P4 | 1 | 0.186 0.456 0.486 | 5 | 1.254 | +3.746 | 3.05 | 0.90 |
| O1 | 1 | 0.929 0.831 0.594 | 6 | 7.510 | -1.510 | 15.24 | 1.54 |
| O2 | 1 | 0.239 0.821 0.889 | 6 | 7.491 | -1.491 | 15.86 | 1.56 |
| O3 | 1 | 0.953 0.707 0.193 | 6 | 7.536 | -1.536 | 16.06 | 1.57 |
| O4 | 1 | 0.941 0.487 0.587 | 6 | 7.506 | -1.506 | 16.11 | 1.57 |
| O5 | 1 | 0.546 0.933 0.186 | 6 | 7.541 | -1.541 | 15.45 | 1.54 |
| O6 | 1 | 0.191 0.166 0.790 | 6 | 7.521 | -1.521 | 16.18 | 1.57 |
| O7 | 1 | 0.068 0.395 0.292 | 6 | 7.507 | -1.507 | 17.14 | 1.60 |
| O8 | 1 | 0.670 0.583 0.881 | 6 | 7.515 | -1.515 | 16.01 | 1.56 |
| O9 | 1 | 0.393 0.146 0.107 | 6 | 7.508 | -1.508 | 15.66 | 1.55 |
| O10 | 1 | 0.854 0.048 0.501 | 6 | 7.534 | -1.534 | 13.08 | 1.46 |
| O11 | 1 | 0.456 0.504 0.100 | 6 | 7.504 | -1.504 | 15.62 | 1.55 |
| O12 | 1 | 0.294 0.308 0.497 | 6 | 7.541 | -1.541 | 15.40 | 1.54 |
| O13 | 1 | 0.833 0.374 0.958 | 6 | 7.516 | -1.516 | 15.61 | 1.55 |
| O14 | 1 | 0.431 0.632 0.562 | 6 | 7.514 | -1.514 | 15.53 | 1.55 |
| O15 | 1 | 0.772 0.994 0.965 | 6 | 7.541 | -1.541 | 16.24 | 1.57 |
| O16 | 1 | 0.326 0.994 0.511 | 6 | 7.537 | -1.537 | 13.81 | 1.49 |

For an error bar the charges were found again in r²SCAN with lighter settings: 500 eV, a 2×2×2 mesh, a grid of 60×108×108 points and no rVV10.

```
* Integrated atomic properties
# Integrable properties 1 to 4
# Id   cp   ncp   Name  Z   mult     Volume            Pop             Lap          electrons
  1    1    1      O    8   --   1.02859781E+02  9.51926950E+00  2.38644248E+00  7.50619173E+00
  2    2    2      O    8   --   1.06750408E+02  9.45712731E+00 -2.89253853E-01  7.48557211E+00
  3    3    3      O    8   --   1.08173233E+02  9.51630977E+00 -1.29304595E+00  7.52963636E+00
  4    4    4      O    8   --   1.08429268E+02  9.44279043E+00 -6.90642402E-01  7.50148040E+00
  5    5    5      O    8   --   1.04073902E+02  9.56157440E+00  4.45486644E+00  7.53599947E+00
  6    6    6      O    8   --   1.09095000E+02  9.46258396E+00  7.99186872E-01  7.51638480E+00
  7    7    7      O    8   --   1.15580925E+02  9.49060906E+00  5.20852602E-01  7.50304111E+00
  8    8    8      O    8   --   1.08366508E+02  9.64671682E+00  1.36608585E+01  7.51213209E+00
  9    9    9      O    8   --   1.05703949E+02  9.45814217E+00  5.40653099E-01  7.50418388E+00
  10   10   10     O    8   --   8.80565082E+01  9.63830378E+00  3.60922627E-01  7.52913307E+00
  11   11   11     O    8   --   1.05138380E+02  9.44940007E+00  1.68373820E+00  7.49920428E+00
  12   12   12     O    8   --   1.03817169E+02  9.49119025E+00  5.34853956E+00  7.53583869E+00
  13   13   13     O    8   --   1.05189517E+02  9.51605671E+00  1.83524529E+00  7.51202652E+00
  14   14   14     O    8   --   1.04574835E+02  9.48929124E+00  7.32934068E-01  7.50858048E+00
  15   15   15     O    8   --   1.09351114E+02  9.54208576E+00 -7.15569799E-01  7.53568317E+00
  16   16   16     O    8   --   9.29949553E+01  9.49029557E+00 -1.25402922E+00  7.53283650E+00
  17   17   17     P    15  --   2.07405726E+01  1.09324071E+01 -1.23314560E+00  1.29092346E+00
  18   18   18     P    15  --   1.96268653E+01  1.09217047E+01 -1.24645072E+00  1.25740893E+00
  19   19   19     P    15  --   2.07340466E+01  1.40834180E+01 -1.52326613E+01  1.27556454E+00
  20   20   20     P    15  --   2.08721853E+01  1.11323350E+01 -3.94772347E+00  1.27122513E+00
  21   21   21     Ca   20  --   8.02063318E+01  1.75809249E+01 -2.83071044E-02  8.36844372E+00
  22   22   22     Ca   20  --   8.30349751E+01  1.83953279E+01 -4.53227355E+00  8.33279092E+00
  23   23   23     Ca   20  --   8.27304753E+01  1.92088605E+01 -1.29154993E-01  8.35366926E+00
  24   24   24     Sc   21  --   5.89755325E+01  1.88875699E+01 -1.65396475E+00  8.80032425E+00
  25   25   25     Sc   21  --   5.85573813E+01  1.83698324E+01 -7.80170162E-02  8.80172837E+00
------------------------------------------------------------------------------------------------
  Sum                            2.12363382E+03  2.91684127E+02 -1.83940363E-12  1.68000003E+02
```

critic2 took 2.1 s, reading the grids included, with 16 threads (Intel(R) Xeon(R) Processor).

Then they were found with those settings in the hybrid HSE06.

```
       N       E                     dE             d eps       ncg     rms          rms(c)
DAV:   1    -0.257730630312E+03   -0.25773E+03   -0.22632E+00  2554   0.132E+01    0.181E+00
DAV:   2    -0.257752423613E+03   -0.21793E-01   -0.19480E-01  3064   0.364E+00    0.188E+00
DAV:   3    -0.257745800583E+03    0.66230E-02   -0.24939E-02  2690   0.858E-01    0.148E+00
DAV:   4    -0.257742965164E+03    0.28354E-02   -0.42913E-03  1840   0.494E-01    0.112E+00
DAV:   5    -0.257741932338E+03    0.10328E-02   -0.21103E-03  1426   0.361E-01    0.829E-01
DAV:   6    -0.257741513593E+03    0.41874E-03   -0.98985E-04  1184   0.369E-01    0.619E-01
DAV:   7    -0.257741364080E+03    0.14951E-03   -0.85379E-04  1096   0.342E-01    0.461E-01
DAV:   8    -0.257741324763E+03    0.39317E-04   -0.63458E-04   980   0.350E-01    0.342E-01
DAV:   9    -0.257741335301E+03   -0.10538E-04   -0.57036E-04   976   0.312E-01    0.254E-01
DAV:  10    -0.257741364670E+03   -0.29368E-04   -0.47519E-04   976   0.309E-01    0.187E-01
DAV:  11    -0.257741397229E+03   -0.32559E-04   -0.38918E-04   974   0.263E-01    0.138E-01
DAV:  12    -0.257741426547E+03   -0.29318E-04   -0.30568E-04   962   0.250E-01    0.101E-01
DAV:  13    -0.257741450438E+03   -0.23891E-04   -0.23718E-04   956   0.209E-01    0.746E-02
DAV:  14    -0.257741469070E+03   -0.18633E-04   -0.18100E-04   948   0.193E-01
   1 F= -.25774147E+03 E0= -.25774147E+03  d E =-.217657E-27
```

```
* Integrated atomic properties
# Integrable properties 1 to 4
# Id   cp   ncp   Name  Z   mult     Volume            Pop             Lap          electrons
  1    1    1      O    8   --   1.02949020E+02  9.52611239E+00  2.38345645E+00  7.51284941E+00
  2    2    2      O    8   --   1.06945393E+02  9.46621516E+00 -3.06054249E-01  7.49446773E+00
  3    3    3      O    8   --   1.08192970E+02  9.51898015E+00 -1.30446473E+00  7.53221719E+00
  4    4    4      O    8   --   1.08534862E+02  9.45040080E+00 -7.12421498E-01  7.50893369E+00
  5    5    5      O    8   --   1.04144183E+02  9.56513079E+00  4.46859858E+00  7.53943160E+00
  6    6    6      O    8   --   1.09202192E+02  9.46864480E+00  8.13051944E-01  7.52230874E+00
  7    7    7      O    8   --   1.15813810E+02  9.49905493E+00  5.01528588E-01  7.51136494E+00
  8    8    8      O    8   --   1.08532328E+02  9.65375694E+00  1.34669174E+01  7.51915975E+00
  9    9    9      O    8   --   1.05853541E+02  9.46621692E+00  5.70244052E-01  7.51211017E+00
  10   10   10     O    8   --   8.80559947E+01  9.64228679E+00  4.31486186E-01  7.53288539E+00
  11   11   11     O    8   --   1.05246939E+02  9.45670906E+00  1.68422298E+00  7.50643014E+00
  12   12   12     O    8   --   1.03797530E+02  9.49443969E+00  5.30199559E+00  7.53896638E+00
  13   13   13     O    8   --   1.05268018E+02  9.52258743E+00  1.74743467E+00  7.51853325E+00
  14   14   14     O    8   --   1.04617948E+02  9.49550094E+00  6.42243057E-01  7.51463861E+00
  15   15   15     O    8   --   1.09547925E+02  9.54826401E+00 -7.67417266E-01  7.54179354E+00
  16   16   16     O    8   --   9.30608453E+01  9.49412768E+00 -1.22753041E+00  7.53641880E+00
  17   17   17     P    15  --   2.07702924E+01  1.09436154E+01 -1.27104634E+00  1.30221768E+00
  18   18   18     P    15  --   1.96927741E+01  1.09350314E+01 -1.21462469E+00  1.27069458E+00
  19   19   19     P    15  --   2.07725075E+01  1.40952838E+01 -1.50679347E+01  1.28737049E+00
  20   20   20     P    15  --   2.09217244E+01  1.11446534E+01 -3.89103268E+00  1.28359266E+00
  21   21   21     Ca   20  --   7.99481565E+01  1.75628711E+01 -1.32670699E-01  8.35075348E+00
  22   22   22     Ca   20  --   8.27951388E+01  1.83794658E+01 -4.45981938E+00  8.31724126E+00
  23   23   23     Ca   20  --   8.24702868E+01  1.91927683E+01 -1.51560398E-01  8.33784253E+00
  24   24   24     Sc   21  --   5.84536947E+01  1.88394605E+01 -1.42773294E+00  8.75268111E+00
  25   25   25     Sc   21  --   5.80457433E+01  1.83227241E+01 -7.68695355E-02  8.75510013E+00
------------------------------------------------------------------------------------------------
  Sum                            2.12363382E+03  2.91684302E+02 -1.92471039E-13  1.68000003E+02
```

The error bar is the root of the sum of the squares of the two changes in each element's mean. It covers the settings and the choice between these two functionals, and not the choice of how to divide space.

| Element | First run (e) | Lighter settings (e) | HSE06 (e) | ± |
| --- | --- | --- | --- | --- |
| Ca | +1.649 | +1.648 | +1.665 | 0.016 |
| Sc | +2.198 | +2.199 | +2.246 | 0.047 |
| P | +3.744 | +3.726 | +3.714 | 0.022 |
| O | -1.520 | -1.515 | -1.521 | 0.007 |

Hirshfeld's rule divides space otherwise. It shares the density at each point among the atoms in proportion to their free, neutral densities, and usually gives smaller charges. Here it was applied to the smooth valence density of the first run.

```
* Integrated atomic properties
# Integrable properties 1 to 4
# Id   cp   ncp   Name  Z   mult     Volume            Pop             Lap          electrons
  1    1    1      O    8   --   5.66263335E+01  8.28843463E+00 -2.79440137E+00  6.26067061E+00
  2    2    2      O    8   --   6.01508034E+01  8.30279483E+00 -2.68574194E+00  6.27279501E+00
  3    3    3      O    8   --   5.95134600E+01  8.25028530E+00 -2.81925697E+00  6.25747020E+00
  4    4    4      O    8   --   5.81980470E+01  8.27963230E+00 -2.80680409E+00  6.27328504E+00
  5    5    5      O    8   --   5.77543652E+01  8.25314228E+00 -2.82545009E+00  6.26264414E+00
  6    6    6      O    8   --   5.83559975E+01  8.28379306E+00 -2.81578048E+00  6.25607029E+00
  7    7    7      O    8   --   6.19600119E+01  8.27804823E+00 -2.74825554E+00  6.27329647E+00
  8    8    8      O    8   --   5.90802197E+01  8.28505112E+00 -2.79892345E+00  6.27118596E+00
  9    9    9      O    8   --   5.95759803E+01  8.27341236E+00 -2.75293045E+00  6.27463652E+00
  10   10   10     O    8   --   5.21856488E+01  8.28072579E+00 -2.82729400E+00  6.27089260E+00
  11   11   11     O    8   --   5.76979124E+01  8.28934521E+00 -2.79997946E+00  6.27468163E+00
  12   12   12     O    8   --   5.71049847E+01  8.27732560E+00 -2.79499595E+00  6.28081206E+00
  13   13   13     O    8   --   5.74830723E+01  8.30124094E+00 -2.80216943E+00  6.27529901E+00
  14   14   14     O    8   --   5.79073934E+01  8.46990252E+00 -2.82080249E+00  6.27386368E+00
  15   15   15     O    8   --   5.83024046E+01  8.22985069E+00 -2.92858685E+00  6.25250024E+00
  16   16   16     O    8   --   5.29873080E+01  8.26214890E+00 -2.83544022E+00  6.26979981E+00
  17   17   17     P    15  --   1.00686990E+02  1.46365111E+01  5.68019892E+00  4.56236237E+00
  18   18   18     P    15  --   9.50474332E+01  1.41994158E+01  5.66569547E+00  4.55470390E+00
  19   19   19     P    15  --   1.02699641E+02  1.48038935E+01  5.71373565E+00  4.52637636E+00
  20   20   20     P    15  --   1.04823861E+02  1.44061713E+01  5.74859280E+00  4.52520187E+00
  21   21   21     Ca   20  --   1.50396598E+02  1.99234032E+01  4.04423011E+00  9.61210583E+00
  22   22   22     Ca   20  --   1.67947464E+02  2.04747486E+01  4.12235453E+00  9.57386344E+00
  23   23   23     Ca   20  --   1.70142647E+02  2.02457240E+01  4.02076004E+00  9.57656715E+00
  24   24   24     Sc   21  --   1.51980689E+02  1.98319519E+01  4.94033554E+00  1.03835478E+01
  25   25   25     Sc   21  --   1.55024554E+02  1.98993596E+01  4.92090972E+00  1.03853680E+01
------------------------------------------------------------------------------------------------
  Sum                            2.12363382E+03  2.91026313E+02 -4.43023396E-11  1.68000000E+02
```

critic2 took 12.7 s, reading the grids included, with 16 threads (AMD EPYC).

| Element | Valence | Mean N | Hirshfeld charge (e) | Bader charge (e) |
| --- | --- | --- | --- | --- |
| Ca | 10 | 9.588 | +0.412 | +1.649 |
| Sc | 11 | 10.384 | +0.616 | +2.198 |
| P | 5 | 4.542 | +0.458 | +3.744 |
| O | 6 | 6.269 | -0.269 | -1.520 |

The nominal charges are oxidation states that were assumed with the composition, and not calculated, so they need not be this structure's. Against them the mean Bader charges are Ca +1.65 for +2 (82%), Sc +2.20 for +3 (73%), P +3.74 for +5 (75%) and O -1.52 for -2 (76%).

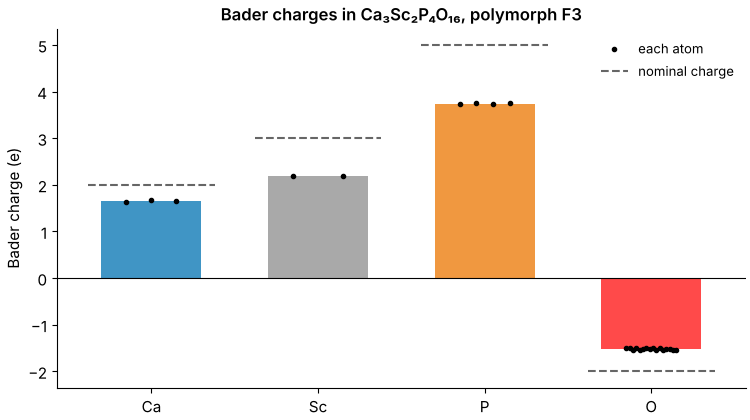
The Bader charge of each atom (dots) and each element's mean (bars), with the assumed nominal charges (dashed).

Neighbours are pairs with no third atom in the sphere that they span, and within 1.2 times either atom's nearest distance, with each distance scaled by the two covalent radii. A contact with under a fifth of the density of the densest one between the same elements is left out, as is one whose line dips twice. Along each pair's straight line the density of all electrons was interpolated, and its least value found. That lies close to the bond critical point of an unbent bond. It is low where closed shells touch, and higher where electrons are shared. Its place divides the distance into two radii.

| Pair | Distance (Å) | In the cell | Least density (e/Å³) | First radius (Å) | Second radius (Å) |
| --- | --- | --- | --- | --- | --- |
| P2–O6 | 1.523 | 1 | 1.544 | 0.61 | 0.91 |
| P2–O1 | 1.523 | 1 | 1.544 | 0.61 | 0.91 |
| P3–O3 | 1.523 | 1 | 1.565 | 0.61 | 0.91 |
| P1–O2 | 1.524 | 1 | 1.540 | 0.61 | 0.91 |
| P2–O16 | 1.525 | 1 | 1.558 | 0.61 | 0.91 |
| P4–O12 | 1.525 | 1 | 1.554 | 0.61 | 0.91 |
| P2–O10 | 1.529 | 1 | 1.549 | 0.61 | 0.92 |
| P1–O5 | 1.532 | 1 | 1.538 | 0.61 | 0.92 |
| P4–O14 | 1.539 | 1 | 1.507 | 0.62 | 0.92 |
| P4–O7 | 1.543 | 1 | 1.481 | 0.62 | 0.93 |
| P1–O9 | 1.544 | 1 | 1.477 | 0.62 | 0.93 |
| P3–O13 | 1.544 | 1 | 1.480 | 0.62 | 0.93 |
| P3–O8 | 1.549 | 1 | 1.462 | 0.62 | 0.93 |
| P3–O11 | 1.550 | 1 | 1.460 | 0.62 | 0.93 |
| P4–O4 | 1.552 | 1 | 1.450 | 0.62 | 0.93 |
| P1–O15 | 1.568 | 1 | 1.416 | 0.63 | 0.94 |
| Sc1–O1 | 2.021 | 1 | 0.574 | 1.01 | 1.01 |
| Sc1–O2 | 2.030 | 1 | 0.550 | 1.01 | 1.01 |
| Sc2–O7 | 2.047 | 1 | 0.531 | 1.02 | 1.02 |
| Sc2–O9 | 2.052 | 1 | 0.530 | 1.03 | 1.03 |
| Sc2–O6 | 2.057 | 1 | 0.517 | 1.03 | 1.03 |
| Sc2–O13 | 2.071 | 1 | 0.506 | 1.04 | 1.04 |
| Sc2–O11 | 2.081 | 1 | 0.495 | 1.04 | 1.04 |
| Sc1–O8 | 2.082 | 1 | 0.485 | 1.04 | 1.04 |
| Sc1–O4 | 2.109 | 1 | 0.468 | 1.05 | 1.05 |
| Sc1–O14 | 2.152 | 1 | 0.420 | 1.08 | 1.08 |
| Sc1–O15 | 2.380 | 1 | 0.241 | 1.17 | 1.21 |
| Sc2–O15 | 2.424 | 1 | 0.209 | 1.19 | 1.24 |
| Ca2–O16 | 2.248 | 1 | 0.326 | 1.12 | 1.12 |
| Ca3–O12 | 2.289 | 1 | 0.291 | 1.14 | 1.14 |
| Ca3–O10 | 2.298 | 1 | 0.294 | 1.15 | 1.15 |
| Ca2–O11 | 2.314 | 1 | 0.287 | 1.16 | 1.16 |
| Ca3–O16 | 2.337 | 1 | 0.271 | 1.17 | 1.17 |
| Ca3–O4 | 2.344 | 1 | 0.261 | 1.17 | 1.17 |
| Ca1–O10 | 2.356 | 1 | 0.260 | 1.18 | 1.18 |
| Ca1–O12 | 2.358 | 1 | 0.258 | 1.18 | 1.18 |
| Ca1–O3 | 2.368 | 1 | 0.245 | 1.18 | 1.18 |
| Ca3–O13 | 2.387 | 1 | 0.241 | 1.19 | 1.19 |
| Ca2–O10 | 2.442 | 1 | 0.212 | 1.22 | 1.22 |
| Ca1–O5 | 2.445 | 1 | 0.211 | 1.22 | 1.22 |
| Ca2–O14 | 2.445 | 1 | 0.206 | 1.22 | 1.22 |
| Ca3–O8 | 2.485 | 1 | 0.195 | 1.24 | 1.24 |
| Ca1–O16 | 2.489 | 1 | 0.190 | 1.22 | 1.27 |
| Ca2–O1 | 2.571 | 1 | 0.152 | 1.26 | 1.31 |
| Ca1–O9 | 2.576 | 1 | 0.163 | 1.26 | 1.31 |
| Ca2–O5 | 2.591 | 1 | 0.132 | 1.30 | 1.30 |
| Ca1–O5 | 2.626 | 1 | 0.145 | 1.29 | 1.34 |
| Ca1–O15 | 2.771 | 1 | 0.102 | 1.36 | 1.41 |
| Ca1–P1 | 2.960 | 1 | 0.114 | 1.36 | 1.60 |

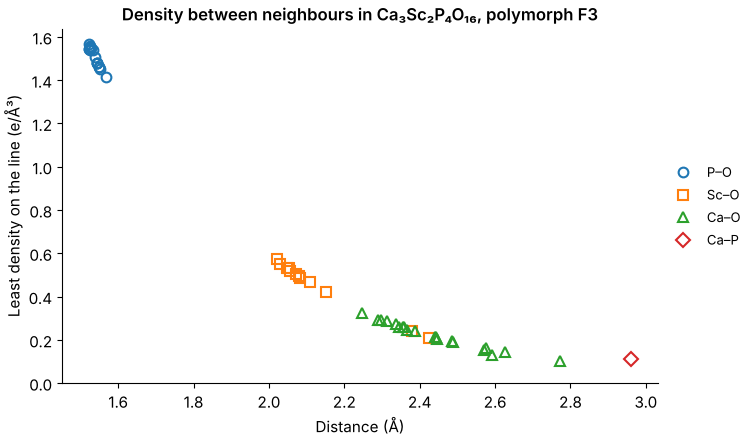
The least electron density on the straight line between each pair of neighbours, against their distance.

This is the density in e/Å³ along the densest contact of each pair of elements, against the share of the way from the first atom to the second.

| Share | P–O, 1.52 Å | Sc–O, 2.02 Å | Ca–O, 2.25 Å | Ca–P, 2.96 Å |
| --- | --- | --- | --- | --- |
| 0.15 | 44 | 11.6 | 8.01 | 5.47 |
| 0.20 | 17.4 | 7.5 | 5.35 | 3.28 |
| 0.25 | 6.67 | 5.32 | 3.68 | 1.55 |
| 0.30 | 2.92 | 3.25 | 2.17 | 0.669 |
| 0.35 | 1.79 | 1.84 | 1.18 | 0.292 |
| 0.40 | 1.56 | 1.05 | 0.647 | 0.153 |
| 0.45 | 1.64 | 0.68 | 0.399 | 0.115 |
| 0.50 | 1.86 | 0.574 | 0.326 | 0.123 |
| 0.55 | 2.18 | 0.643 | 0.372 | 0.16 |
| 0.60 | 2.61 | 0.87 | 0.53 | 0.22 |
| 0.65 | 3.2 | 1.3 | 0.841 | 0.308 |
| 0.70 | 3.98 | 1.99 | 1.4 | 0.419 |
| 0.75 | 4.95 | 3.08 | 2.35 | 0.55 |
| 0.80 | 6.1 | 4.66 | 3.87 | 0.829 |
| 0.85 | 8.78 | 6.64 | 5.97 | 2.9 |

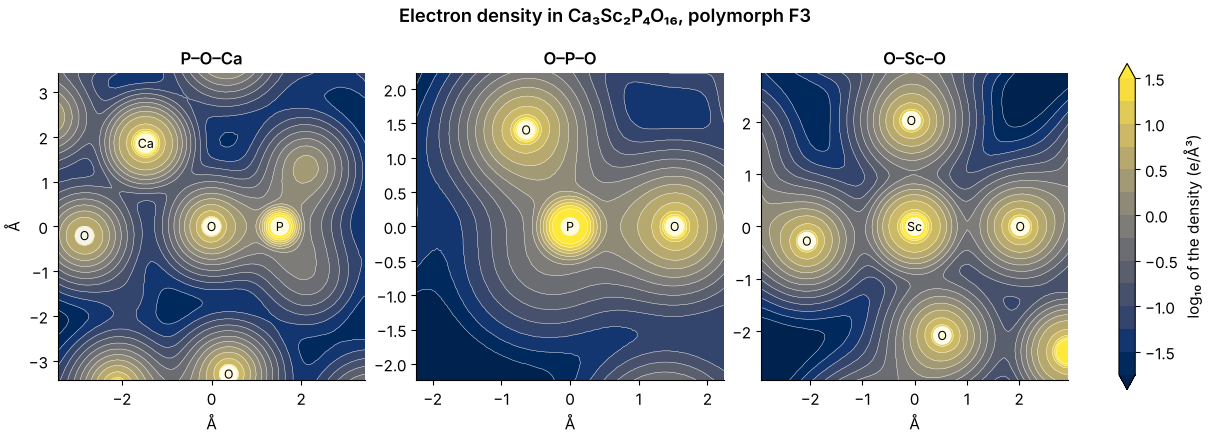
The density of all electrons in planes through P–O–Ca, O–P–O and O–Sc–O, with contours a quarter of a decade apart. Atoms within 0.35 Å of a plane are labelled.

The electron localisation function, ELF, is near 1 where electrons pair, 0.5 in a uniform gas, and near 0 between closed shells. It was found from the smooth valence orbitals on a grid of 30×54×54 points, so it is only qualitative near a nucleus, and means nothing inside the cores. These are its values along the same lines.

| Share | P–O | Sc–O | Ca–O | Ca–P |
| --- | --- | --- | --- | --- |
| 0.25 | 0.32 | 0.87 | 0.86 | 0.84 |
| 0.30 | 0.54 | 0.85 | 0.84 | 0.67 |
| 0.35 | 0.70 | 0.70 | 0.72 | 0.27 |
| 0.40 | 0.78 | 0.42 | 0.41 | 0.05 |
| 0.45 | 0.82 | 0.18 | 0.14 | 0.03 |
| 0.50 | 0.84 | 0.14 | 0.08 | 0.06 |
| 0.55 | 0.85 | 0.32 | 0.20 | 0.12 |
| 0.60 | 0.84 | 0.60 | 0.53 | 0.18 |
| 0.65 | 0.81 | 0.80 | 0.79 | 0.24 |
| 0.70 | 0.76 | 0.86 | 0.86 | 0.29 |
| 0.75 | 0.67 | 0.85 | 0.87 | 0.27 |

| Pair | Mean ELF where the density is least |
| --- | --- |
| P–O | 0.79 |
| Sc–O | 0.13 |
| Ca–O | 0.06 |
| Ca–P | 0.03 |

Its maxima above 0.6 that lie over 0.45 Å from every nucleus mark bonding pairs, lone pairs, or the closed outer shell of an anion or a cation. One this close to a heavy atom can lie inside its core. In a void with almost no density the function is unreliable. Those over 0.5 Å beyond the nearest atom's covalent radius aren't listed. This is the highest beside each site.

| Nearest site | ELF | Fractional position | Distance (Å) | Next nearest | Its distance (Å) |
| --- | --- | --- | --- | --- | --- |
| Sc2 | 0.89 | 0.033 0.222 0.037 | 0.56 | O15 | 1.89 |
| Sc1 | 0.88 | 0.800 0.778 0.796 | 0.54 | O15 | 1.84 |
| Ca3 | 0.88 | 0.633 0.241 0.574 | 0.62 | O12 | 2.01 |
| O9 | 0.88 | 0.467 0.222 0.167 | 0.63 | P1 | 1.98 |
| O7 | 0.87 | 0.967 0.426 0.278 | 0.64 | P4 | 1.90 |
| Ca2 | 0.87 | 0.367 0.704 0.333 | 0.61 | O11 | 2.17 |
| O16 | 0.87 | 0.400 0.944 0.500 | 0.60 | Ca2 | 1.71 |
| O2 | 0.87 | 0.233 0.741 0.852 | 0.62 | P1 | 1.95 |
| Ca1 | 0.87 | 0.200 0.037 0.296 | 0.62 | O12 | 2.12 |
| O3 | 0.87 | 0.067 0.704 0.222 | 0.60 | P3 | 1.92 |
| O14 | 0.87 | 0.433 0.685 0.537 | 0.59 | P4 | 1.92 |
| O11 | 0.87 | 0.433 0.574 0.148 | 0.60 | Ca2 | 1.77 |
| O10 | 0.87 | 0.733 0.000 0.481 | 0.60 | P2 | 1.86 |
| O8 | 0.87 | 0.567 0.611 0.870 | 0.62 | P3 | 1.95 |
| O15 | 0.87 | 0.800 0.037 0.926 | 0.61 | P1 | 1.97 |
| O4 | 0.87 | 0.833 0.426 0.556 | 0.60 | P4 | 1.88 |
| O1 | 0.87 | 0.867 0.778 0.519 | 0.61 | P2 | 1.81 |
| O13 | 0.87 | 0.833 0.333 0.000 | 0.61 | Sc2 | 1.69 |
| O5 | 0.87 | 0.533 0.852 0.167 | 0.63 | P1 | 1.90 |
| O12 | 0.87 | 0.333 0.315 0.574 | 0.65 | Ca3 | 1.84 |
| O6 | 0.87 | 0.300 0.222 0.796 | 0.62 | P2 | 1.85 |
| P4 | 0.85 | 0.133 0.426 0.389 | 0.77 | O7 | 0.78 |

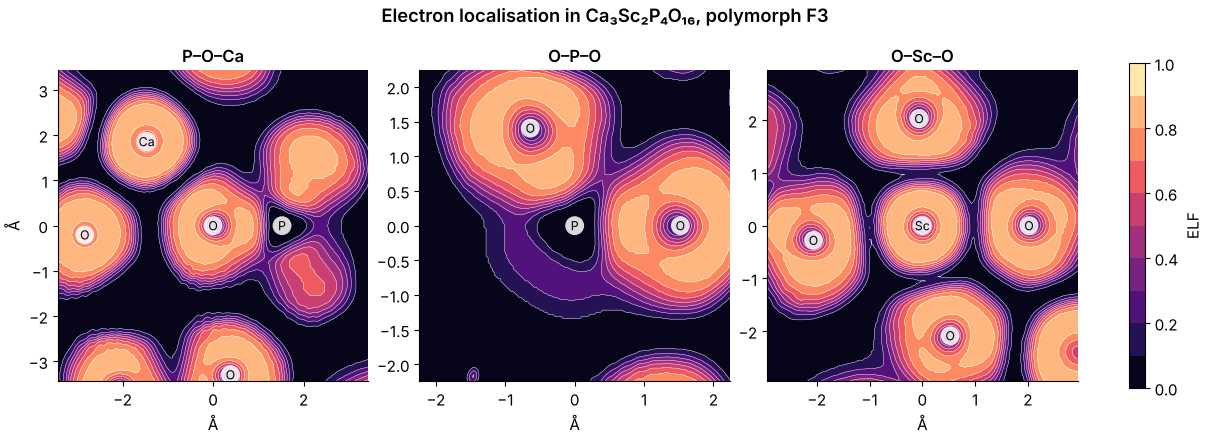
The electron localisation function of the valence electrons in planes through P–O–Ca, O–P–O and O–Sc–O. Atoms within 0.35 Å of a plane are labelled, and values inside their cores mean nothing. Any specks or ragged edges where the density is low are numerical noise.

VASP averages an electron's electrostatic energy in the smooth density over a small sphere round each nucleus. Between atoms of one element, a lower energy tends to bind the core electrons more tightly. It isn't a core level, which also feels exchange and correlation, and the true shape of the atom's own shells inside its sphere. So calculated core levels can split by more or less. These are VASP's values in eV, with the atoms in order of atomic number.

```
 average (electrostatic) potential at core
       1-119.3115       2-118.9978       3-118.9515       4-119.1790       5-118.7531
       6-119.3345       7-119.0602       8-119.2957       9-119.1250      10-118.9353
      11-119.3463      12-118.7222      13-119.3192      14-119.0217      15-119.5622
      16-119.0991      17-134.5053      18-134.4189      19-134.6706      20-134.4150
      21 -97.8352      22 -97.8141      23 -97.5452      24-102.9756      25-102.8905
```

| Site | Energy at the core (eV) | Below the element's mean (eV) | Madelung potential of the Bader charges (V) | Of the nominal charges (V) |
| --- | --- | --- | --- | --- |
| Ca1 | -97.835 | +0.10 | -16.00 | -20.12 |
| Ca2 | -97.814 | +0.08 | -17.77 | -22.38 |
| Ca3 | -97.545 | -0.19 | -17.36 | -21.86 |
| Sc1 | -102.976 | +0.04 | -24.69 | -32.99 |
| Sc2 | -102.891 | -0.04 | -25.06 | -33.43 |
| P1 | -134.505 | 0.00 | -44.02 | -58.30 |
| P2 | -134.419 | -0.08 | -45.20 | -60.07 |
| P3 | -134.671 | +0.17 | -44.60 | -59.28 |
| P4 | -134.415 | -0.09 | -45.31 | -60.22 |
| O1 | -119.311 | +0.19 | +22.02 | +29.25 |
| O2 | -118.998 | -0.13 | +21.96 | +30.05 |
| O3 | -118.951 | -0.17 | +21.72 | +28.17 |
| O4 | -119.179 | +0.05 | +21.29 | +28.36 |
| O5 | -118.753 | -0.37 | +21.46 | +27.92 |
| O6 | -119.335 | +0.21 | +22.35 | +29.78 |
| O7 | -119.060 | -0.07 | +21.34 | +28.60 |
| O8 | -119.296 | +0.17 | +22.37 | +29.87 |
| O9 | -119.125 | 0.00 | +21.97 | +29.73 |
| O10 | -118.935 | -0.19 | +21.54 | +27.54 |
| O11 | -119.346 | +0.22 | +21.77 | +29.04 |
| O12 | -118.722 | -0.40 | +21.78 | +28.20 |
| O13 | -119.319 | +0.19 | +21.98 | +29.37 |
| O14 | -119.022 | -0.10 | +21.21 | +28.21 |
| O15 | -119.562 | +0.44 | +22.38 | +30.09 |
| O16 | -119.099 | -0.03 | +21.70 | +27.70 |

The Madelung potentials are Ewald sums over point charges at the other nuclei. A higher one binds electrons more tightly, but it leaves out the atom's own charge and the shapes of its neighbours, so it need not follow small shifts. Their energy, E = ½ Σ qV, is -27.89 eV per atom with the Bader charges and -48.82 with the nominal ones.

## Thermal expansion and heat capacity of polymorph F3

The phonons here are calculated in the learned interatomic potential that was used for the structure search.

A harmonic crystal doesn't expand. A real one does because its frequencies change with strain, so that straining it can lower the phonons' free energy at the cost of some elastic energy. Two routes are taken. The first expands to first order about the static structure, which gives every direction. The second finds the least of the free energy over several volumes, which also gives the bulk modulus against temperature, but it keeps the static shape of the cell at each volume. Neither includes the change of frequency that the phonons' own amplitudes bring.

Polymorph F3's values are those of ordering F3-1 (P1, 25 atoms) alone. It stands for 100% of the weight at 300 K, which is its own and that of any other orderings that weren't calculated and are assigned to it. It is periodic, so disorder among the sites isn't included.

### Polymorph F3

The ordering (P1, 25 atoms) was taken from DFT and relaxed again in the learned potential, since phonons need a structure at rest in the forces that are used. Its volume went from 12.588 to 12.623 Å³ per atom, a change of 0.3%, and the furthest that an atom moved within the cell was 0.081 Å. The conventional cell is then a = 4.879, b = 8.676 and c = 8.761 Å, with α = 116.7°, β = 95.3° and γ = 102.6°.

The force constants come from moving each of the 25 atoms of the primitive cell by ±0.02 Å along three axes, in a supercell of 3275 atoms whose shortest repeat is 36.0 Å. On a mesh of 12×8×8 wave vectors, which avoids Γ, the frequencies reach 36.67 THz and average 14.45 THz. The lowest is 0.37 THz, so none is imaginary.

The mesh's modes are spread as follows, per atom of the crystal. Each mode is divided among the elements by their shares of its kinetic energy.

| Frequency (THz) | All | O | P | Ca | Sc |
| --- | --- | --- | --- | --- | --- |
| 0.00 to 1.22 | 0.0070 | 0.0033 | 0.0013 | 0.0014 | 0.0010 |
| 1.22 to 2.45 | 0.1075 | 0.0563 | 0.0143 | 0.0262 | 0.0106 |
| 2.45 to 3.67 | 0.1866 | 0.1001 | 0.0239 | 0.0444 | 0.0182 |
| 3.67 to 4.89 | 0.2216 | 0.1194 | 0.0256 | 0.0567 | 0.0198 |
| 4.89 to 6.11 | 0.2503 | 0.1518 | 0.0276 | 0.0504 | 0.0205 |
| 6.11 to 7.34 | 0.2169 | 0.1205 | 0.0208 | 0.0539 | 0.0217 |
| 7.34 to 8.56 | 0.2084 | 0.1074 | 0.0151 | 0.0600 | 0.0260 |
| 8.56 to 9.78 | 0.1760 | 0.0953 | 0.0154 | 0.0342 | 0.0311 |
| 9.78 to 11.00 | 0.1022 | 0.0459 | 0.0065 | 0.0153 | 0.0345 |
| 11.00 to 12.23 | 0.0935 | 0.0551 | 0.0062 | 0.0071 | 0.0252 |
| 12.23 to 13.45 | 0.1116 | 0.0995 | 0.0029 | 0.0023 | 0.0068 |
| 13.45 to 14.67 | 0.1583 | 0.1431 | 0.0040 | 0.0029 | 0.0083 |
| 14.67 to 15.89 | 0.0401 | 0.0366 | 0.0012 | 0.0005 | 0.0018 |
| 15.89 to 17.12 | 0.1172 | 0.0839 | 0.0309 | 0.0011 | 0.0014 |
| 17.12 to 18.34 | 0.1629 | 0.1166 | 0.0410 | 0.0015 | 0.0038 |
| 18.34 to 19.56 | 0.1276 | 0.0926 | 0.0298 | 0.0009 | 0.0043 |
| 19.56 to 20.78 | 0.0723 | 0.0522 | 0.0163 | 0.0004 | 0.0034 |
| 26.90 to 28.12 | 0.0097 | 0.0072 | 0.0025 | 0.0000 | 0.0000 |
| 28.12 to 29.34 | 0.0303 | 0.0234 | 0.0066 | 0.0001 | 0.0002 |
| 29.34 to 30.57 | 0.1600 | 0.1245 | 0.0348 | 0.0001 | 0.0005 |
| 30.57 to 31.79 | 0.1499 | 0.1098 | 0.0395 | 0.0002 | 0.0005 |
| 31.79 to 33.01 | 0.1081 | 0.0662 | 0.0417 | 0.0001 | 0.0001 |
| 33.01 to 34.23 | 0.0630 | 0.0370 | 0.0259 | 0.0001 | 0.0000 |
| 34.23 to 35.46 | 0.0709 | 0.0430 | 0.0277 | 0.0001 | 0.0001 |
| 35.46 to 36.68 | 0.0480 | 0.0295 | 0.0184 | 0.0001 | 0.0001 |

#### Heat capacity and entropy

With x = hν/kT, a mode adds k·x²eˣ/(eˣ − 1)² to the heat capacity, k[x/(eˣ − 1) − ln(1 − e⁻ˣ)] to the entropy, and hν/2 + kT ln(1 − e⁻ˣ) to the free energy. These are averaged over the mesh, and given per atom. The mean square frequency is 315.16 THz², which corresponds to a Debye temperature of (h/k)·√(5⟨ν²⟩/3) = 1100 K.

| T (K) | Free energy (meV) | Energy (meV) | Entropy (k) | Cv (k) | Cv (J/(g K)) |
| --- | --- | --- | --- | --- | --- |
| 0 | 89.62 | 89.62 | 0.0000 | 0.0000 | 0.0000 |
| 30 | 89.59 | 89.69 | 0.0388 | 0.1065 | 0.0375 |
| 40 | 89.54 | 89.83 | 0.0817 | 0.1990 | 0.0701 |
| 50 | 89.45 | 90.04 | 0.1372 | 0.3044 | 0.1072 |
| 75 | 88.97 | 90.99 | 0.3127 | 0.5783 | 0.2037 |
| 100 | 88.08 | 92.52 | 0.5142 | 0.8298 | 0.2923 |
| 125 | 86.75 | 94.55 | 0.7235 | 1.0492 | 0.3696 |
| 150 | 84.97 | 97.02 | 0.9321 | 1.2394 | 0.4366 |
| 200 | 80.08 | 103.05 | 1.3331 | 1.5503 | 0.5461 |
| 250 | 73.52 | 110.28 | 1.7062 | 1.7933 | 0.6318 |
| 300 | 65.42 | 118.44 | 2.0511 | 1.9885 | 0.7005 |
| 350 | 55.88 | 127.36 | 2.3699 | 2.1470 | 0.7564 |
| 400 | 45.03 | 136.90 | 2.6653 | 2.2761 | 0.8019 |
| 450 | 32.95 | 146.94 | 2.9397 | 2.3816 | 0.8390 |
| 500 | 19.72 | 157.39 | 3.1952 | 2.4680 | 0.8695 |
| 600 | −9.85 | 179.26 | 3.6574 | 2.5978 | 0.9152 |
| 700 | −43.16 | 202.05 | 4.0651 | 2.6878 | 0.9469 |
| 800 | −79.78 | 225.51 | 4.4284 | 2.7519 | 0.9695 |
| 900 | −119.37 | 249.43 | 4.7553 | 2.7987 | 0.9859 |
| 1000 | −161.65 | 273.71 | 5.0521 | 2.8337 | 0.9983 |

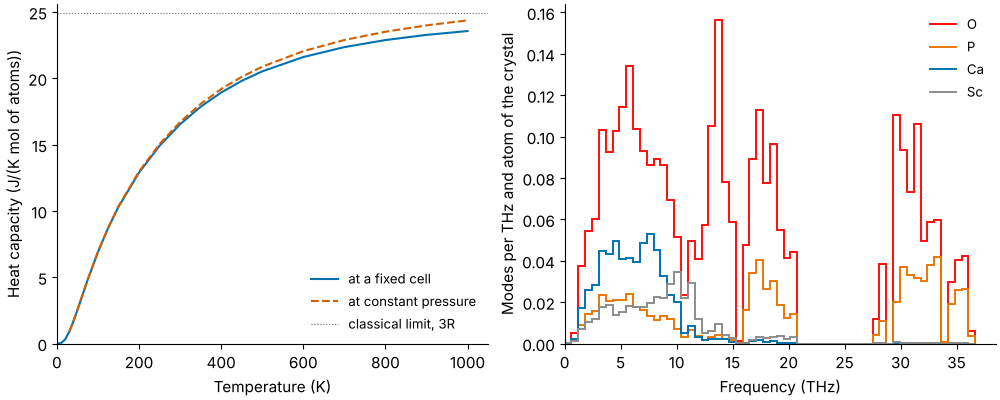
The lattice's heat capacity in F3 (left), and the density of the phonons from which it comes, divided among the elements by their shares of each mode's kinetic energy (right).

#### Stiffness

The cell was strained by ±0.6% in each of the six Voigt directions, with shears as engineering strains, and its atoms were relaxed each time. x, y and z are the Cartesian axes in which the conventional cell's unit vectors are a = (1.000, 0.000, 0.000), b = (−0.218, 0.976, 0.000), c = (−0.093, −0.481, 0.872). Stresses are in GPa, and positive in tension.

| Strain | xx | yy | zz | yz | xz | xy | Energy (meV/atom) | Largest shift (Å) |
| --- | --- | --- | --- | --- | --- | --- | --- | --- |
| +xx | 0.863 | 0.331 | 0.409 | 0.027 | −0.024 | 0.022 | 0.210 | 0.024 |
| −xx | −0.892 | −0.351 | −0.429 | −0.035 | 0.029 | −0.027 | 0.214 | 0.024 |
| +yy | 0.331 | 0.863 | 0.323 | 0.003 | −0.047 | 0.023 | 0.210 | 0.020 |
| −yy | −0.351 | −0.894 | −0.337 | 0.011 | 0.052 | −0.026 | 0.215 | 0.019 |
| +zz | 0.410 | 0.324 | 1.127 | −0.021 | −0.032 | −0.043 | 0.272 | 0.028 |
| −zz | −0.427 | −0.335 | −1.146 | 0.021 | 0.032 | 0.046 | 0.275 | 0.028 |
| +yz | 0.031 | −0.012 | −0.022 | 0.219 | 0.025 | −0.030 | 0.056 | 0.022 |
| −yz | −0.030 | −0.006 | 0.020 | −0.201 | −0.026 | 0.033 | 0.053 | 0.023 |
| +xz | −0.025 | −0.050 | −0.037 | 0.028 | 0.202 | 0.006 | 0.053 | 0.016 |
| −xz | 0.028 | 0.048 | 0.026 | −0.025 | −0.212 | −0.017 | 0.054 | 0.016 |
| +xy | 0.016 | 0.021 | −0.049 | −0.030 | 0.005 | 0.217 | 0.056 | 0.025 |
| −xy | −0.033 | −0.028 | 0.041 | 0.033 | −0.019 | −0.214 | 0.056 | 0.026 |

Each column of the stiffness is the difference between two such stresses over 0.012. So C₁₁ = (0.863 − (−0.892))/0.012 = 146.2 GPa. Making the matrix symmetric and giving it the relaxed structure's symmetry changes no entry by more than 0.1 GPa.

| C (GPa) | xx | yy | zz | yz | xz | xy |
| --- | --- | --- | --- | --- | --- | --- |
| xx | 146.2 | 56.8 | 69.8 | 5.1 | −4.4 | 4.1 |
| yy | 56.8 | 146.4 | 55.0 | −0.6 | −8.2 | 4.0 |
| zz | 69.8 | 55.0 | 189.4 | −3.5 | −5.3 | −7.5 |
| yz | 5.1 | −0.6 | −3.5 | 35.0 | 4.3 | −5.3 |
| xz | −4.4 | −8.2 | −5.3 | 4.3 | 34.5 | 1.9 |
| xy | 4.1 | 4.0 | −7.5 | −5.3 | 1.9 | 36.0 |

Its least eigenvalue is 26.0 GPa, so it resists every strain. Its inverse is the compliance S, and one over the sum of S's upper left nine entries is the static bulk modulus under even pressure, 91.0 GPa.

#### Grüneisen parameters

The force constants were calculated again in each of the twelve strained cells. A mode with eigenvector e and angular frequency ω then has γᵢ = −⟨e|∂D/∂εᵢ|e⟩/(2ω²) = −∂ln ω/∂εᵢ, where D is the dynamical matrix, and its volume parameter is the mean of γ along x, y and z. The optical modes at Γ are these. Modes within 0.005 THz share their mean. No separate long-range electric term is added to the phonons, so the splitting of longitudinal from transverse optical modes is missing at Γ and rough near it.

| Mode | THz | Mostly | γ xx | γ yy | γ zz | γ volume |
| --- | --- | --- | --- | --- | --- | --- |
| 4 | 1.86 | O 57% | −2.13 | −0.79 | 7.05 | 1.38 |
| 5 | 2.28 | O 55% | 2.44 | 5.72 | 2.20 | 3.45 |
| 6 | 2.73 | O 49% | −0.78 | 1.87 | 1.33 | 0.81 |
| 7 | 3.23 | O 62% | 2.44 | 0.84 | 0.41 | 1.23 |
| 8 | 3.41 | O 52% | 3.48 | 2.99 | 3.12 | 3.19 |
| 9 | 3.43 | O 66% | 1.55 | 4.62 | 2.34 | 2.84 |
| 10 | 3.93 | O 57% | 3.21 | 2.80 | 2.08 | 2.70 |
| 11 | 4.30 | O 56% | 1.47 | 3.22 | 2.08 | 2.26 |
| 12 | 4.66 | O 72% | −0.22 | 0.70 | 1.08 | 0.52 |
| 13 | 4.73 | O 69% | 1.63 | 0.98 | 0.68 | 1.09 |
| 14 | 4.94 | Ca 45% | 0.79 | 0.95 | 0.91 | 0.88 |
| 15 | 5.20 | O 57% | 1.56 | 0.79 | −0.04 | 0.77 |
| 16 | 5.29 | O 59% | 1.18 | 1.30 | 0.22 | 0.90 |
| 17 | 5.68 | O 79% | 0.64 | 0.87 | 0.55 | 0.69 |
| 18 | 5.80 | O 60% | 2.03 | 2.82 | 1.44 | 2.10 |
| 19 | 5.97 | O 68% | 1.09 | 0.93 | 0.77 | 0.93 |
| 20 | 6.30 | O 69% | 1.21 | 1.28 | 0.23 | 0.91 |
| 21 | 6.38 | O 48% | 1.56 | 1.50 | 2.02 | 1.69 |
| 22 | 6.49 | O 50% | 0.50 | 1.20 | 0.82 | 0.84 |
| 23 | 6.67 | Ca 42% | 1.76 | 1.62 | 2.17 | 1.85 |
| 24 | 6.87 | O 53% | 0.96 | 1.54 | 1.48 | 1.33 |
| 25 | 7.00 | O 44% | 1.88 | 1.78 | 2.85 | 2.17 |
| 26 | 7.21 | O 42% | 1.51 | 1.43 | 1.97 | 1.64 |
| 27 | 7.68 | O 55% | 1.09 | 1.49 | 1.65 | 1.41 |
| 28 | 7.82 | O 63% | 1.00 | 2.01 | 1.83 | 1.61 |
| 29 | 8.28 | O 49% | 2.15 | 1.84 | 1.75 | 1.91 |
| 30 | 8.55 | O 52% | 1.04 | 1.50 | 0.80 | 1.11 |
| 31 | 8.69 | O 63% | 1.32 | 2.01 | 1.48 | 1.60 |
| 32 | 9.03 | O 60% | 1.36 | 1.70 | 1.83 | 1.63 |
| 33 | 9.31 | O 40% | 1.37 | 1.85 | 1.98 | 1.73 |
| 34 | 9.52 | O 49% | 1.12 | 1.27 | 1.31 | 1.23 |
| 35 | 9.68 | O 46% | 1.73 | 1.79 | 1.87 | 1.80 |
| 36 | 9.75 | O 49% | 0.78 | 0.45 | 1.58 | 0.94 |
| 37 | 10.71 | Sc 55% | 0.87 | 0.75 | 0.26 | 0.63 |
| 38 | 11.05 | Sc 45% | 0.16 | 0.73 | 1.00 | 0.63 |
| 39 | 11.59 | O 54% | 0.73 | 1.49 | 2.35 | 1.52 |
| 40 | 12.18 | O 94% | 1.33 | 0.95 | 0.73 | 1.00 |
| 41 | 12.98 | O 93% | 0.26 | 0.77 | 0.84 | 0.63 |
| 42 | 13.16 | O 95% | 0.41 | 0.63 | 0.37 | 0.47 |
| 43 | 13.69 | O 97% | 0.24 | 0.51 | 0.55 | 0.43 |
| 44 | 13.83 | O 90% | 0.78 | 0.58 | 1.32 | 0.90 |
| 45 | 14.14 | O 90% | 0.72 | 0.87 | 1.07 | 0.89 |
| 46 | 14.33 | O 95% | 0.75 | 0.96 | 0.95 | 0.89 |
| 47 | 15.28 | O 91% | 1.07 | 1.01 | 0.91 | 1.00 |
| 48 | 16.23 | O 72% | 0.08 | 0.11 | 0.22 | 0.14 |
| 49 | 16.72 | O 70% | 0.07 | 0.10 | 0.18 | 0.12 |
| 50 | 16.89 | O 71% | 0.02 | 0.24 | 0.24 | 0.16 |
| 51 | 17.02 | O 68% | 0.15 | 0.30 | 0.21 | 0.22 |
| 52 | 17.43 | O 68% | 0.05 | 0.12 | 0.39 | 0.19 |
| 53 | 17.52 | O 70% | 0.25 | 0.34 | 0.30 | 0.30 |
| 54 | 17.93 | O 70% | 0.43 | 0.34 | 0.31 | 0.36 |
| 55 | 18.48 | O 70% | 0.33 | 0.01 | 0.58 | 0.31 |
| 56 | 18.73 | O 70% | 0.49 | 0.10 | 0.36 | 0.32 |
| 57 | 19.03 | O 73% | 0.62 | 0.24 | 0.30 | 0.39 |
| 58 | 19.33 | O 72% | 0.46 | 0.57 | 0.28 | 0.44 |
| 59 | 20.59 | O 74% | 0.27 | 0.50 | 0.58 | 0.45 |
| 60 | 27.98 | O 74% | 0.68 | −0.35 | −0.01 | 0.11 |
| 61 | 29.47 | O 75% | 0.62 | 0.33 | 0.86 | 0.60 |
| 62 | 29.77 | O 84% | 0.47 | 0.67 | 0.54 | 0.56 |
| 63 | 29.97 | O 72% | 0.58 | 0.25 | 0.52 | 0.45 |
| 64 | 30.25 | O 73% | 0.41 | 0.42 | 0.45 | 0.43 |
| 65 | 30.58 | O 69% | 0.71 | 0.20 | 0.60 | 0.50 |
| 66 | 30.84 | O 67% | 0.33 | 0.44 | 0.32 | 0.36 |
| 67 | 31.25 | O 79% | 0.40 | 0.26 | 0.59 | 0.42 |
| 68 | 31.64 | O 92% | 0.34 | 0.27 | 0.55 | 0.39 |
| 69 | 32.08 | O 59% | 0.46 | 0.37 | 0.59 | 0.47 |
| 70 | 32.40 | O 61% | 0.47 | 0.45 | 0.52 | 0.48 |
| 71 | 32.75 | O 61% | 0.46 | 0.43 | 0.47 | 0.45 |
| 72 | 33.01 | O 60% | 0.46 | 0.49 | 0.56 | 0.50 |
| 73 | 33.46 | O 58% | 0.39 | 0.50 | 0.49 | 0.46 |
| 74 | 35.43 | O 59% | 0.36 | 0.15 | 0.58 | 0.37 |
| 75 | 35.68 | O 62% | 0.38 | 0.46 | 0.25 | 0.36 |

Over the whole mesh, with the branches numbered by frequency at each wave vector:

| Branch | Range (THz) | Mean γ | Its standard deviation | Heat capacity at 300 K (k) | Mostly |
| --- | --- | --- | --- | --- | --- |
| 1 | 0.37 to 2.01 | 1.23 | 1.52 | 0.995 | O 54% |
| 2 | 0.45 to 2.41 | 2.02 | 1.29 | 0.992 | O 52% |
| 3 | 0.79 to 2.88 | 2.26 | 1.04 | 0.988 | O 50% |
| 4 | 1.88 to 3.26 | 2.09 | 1.06 | 0.985 | O 52% |
| 5 | 2.28 to 3.43 | 2.14 | 0.92 | 0.981 | O 52% |
| 6 | 2.71 to 3.69 | 1.72 | 0.82 | 0.978 | O 53% |
| 7 | 3.11 to 3.83 | 1.44 | 0.58 | 0.975 | O 56% |
| 8 | 3.29 to 3.98 | 1.56 | 0.62 | 0.972 | O 53% |
| 9 | 3.48 to 4.28 | 1.54 | 0.67 | 0.969 | O 54% |
| 10 | 3.77 to 4.42 | 1.52 | 0.46 | 0.965 | O 53% |
| 11 | 3.99 to 4.57 | 1.79 | 0.43 | 0.961 | O 52% |
| 12 | 4.25 to 4.82 | 1.61 | 0.35 | 0.957 | O 54% |
| 13 | 4.43 to 5.00 | 1.44 | 0.49 | 0.953 | O 57% |
| 14 | 4.64 to 5.17 | 1.31 | 0.46 | 0.949 | O 58% |
| 15 | 4.95 to 5.52 | 1.15 | 0.38 | 0.944 | O 59% |
| 16 | 5.15 to 5.62 | 1.09 | 0.33 | 0.940 | O 62% |
| 17 | 5.33 to 5.85 | 1.04 | 0.30 | 0.936 | O 62% |
| 18 | 5.54 to 6.05 | 1.09 | 0.32 | 0.932 | O 62% |
| 19 | 5.70 to 6.22 | 1.13 | 0.35 | 0.928 | O 62% |
| 20 | 5.88 to 6.37 | 1.05 | 0.25 | 0.923 | O 60% |
| 21 | 6.02 to 6.60 | 1.09 | 0.22 | 0.918 | O 60% |
| 22 | 6.36 to 6.81 | 1.29 | 0.29 | 0.912 | O 55% |
| 23 | 6.58 to 7.02 | 1.35 | 0.27 | 0.907 | O 54% |
| 24 | 6.82 to 7.32 | 1.47 | 0.24 | 0.901 | O 53% |
| 25 | 6.99 to 7.50 | 1.61 | 0.23 | 0.894 | O 51% |
| 26 | 7.22 to 7.82 | 1.52 | 0.19 | 0.888 | O 48% |
| 27 | 7.51 to 7.95 | 1.56 | 0.18 | 0.881 | O 52% |
| 28 | 7.74 to 8.24 | 1.50 | 0.17 | 0.875 | O 54% |
| 29 | 8.01 to 8.44 | 1.47 | 0.17 | 0.868 | O 52% |
| 30 | 8.12 to 8.63 | 1.52 | 0.15 | 0.861 | O 53% |
| 31 | 8.44 to 8.89 | 1.54 | 0.14 | 0.854 | O 56% |
| 32 | 8.73 to 9.22 | 1.61 | 0.17 | 0.846 | O 57% |
| 33 | 8.96 to 9.53 | 1.51 | 0.17 | 0.837 | O 55% |
| 34 | 9.27 to 9.72 | 1.52 | 0.19 | 0.828 | O 51% |
| 35 | 9.55 to 10.14 | 1.26 | 0.22 | 0.817 | O 46% |
| 36 | 9.81 to 10.60 | 1.20 | 0.25 | 0.805 | O 45% |
| 37 | 10.20 to 11.17 | 0.92 | 0.27 | 0.788 | O 45% |
| 38 | 11.00 to 11.78 | 1.24 | 0.30 | 0.767 | O 54% |
| 39 | 11.24 to 12.27 | 0.88 | 0.18 | 0.752 | O 57% |
| 40 | 12.16 to 12.66 | 0.91 | 0.09 | 0.732 | O 86% |
| 41 | 12.77 to 13.13 | 0.66 | 0.04 | 0.708 | O 91% |
| 42 | 13.17 to 13.55 | 0.59 | 0.06 | 0.694 | O 91% |
| 43 | 13.36 to 13.79 | 0.70 | 0.12 | 0.684 | O 90% |
| 44 | 13.70 to 14.08 | 0.65 | 0.10 | 0.676 | O 91% |
| 45 | 13.86 to 14.33 | 0.62 | 0.16 | 0.668 | O 89% |
| 46 | 14.27 to 14.67 | 0.87 | 0.05 | 0.653 | O 90% |
| 47 | 14.79 to 15.37 | 0.95 | 0.06 | 0.633 | O 91% |
| 48 | 16.23 to 16.52 | 0.18 | 0.02 | 0.582 | O 74% |
| 49 | 16.68 to 16.97 | 0.14 | 0.01 | 0.565 | O 70% |
| 50 | 16.79 to 17.20 | 0.20 | 0.03 | 0.558 | O 71% |
| 51 | 17.02 to 17.52 | 0.24 | 0.03 | 0.550 | O 71% |
| 52 | 17.39 to 17.73 | 0.28 | 0.04 | 0.539 | O 71% |
| 53 | 17.52 to 17.88 | 0.28 | 0.02 | 0.532 | O 72% |
| 54 | 17.94 to 18.29 | 0.36 | 0.02 | 0.519 | O 72% |
| 55 | 18.34 to 18.79 | 0.39 | 0.04 | 0.503 | O 73% |
| 56 | 18.65 to 18.92 | 0.35 | 0.03 | 0.495 | O 74% |
| 57 | 18.94 to 19.16 | 0.34 | 0.03 | 0.485 | O 71% |
| 58 | 19.35 to 20.01 | 0.48 | 0.02 | 0.466 | O 73% |
| 59 | 20.13 to 20.68 | 0.43 | 0.01 | 0.441 | O 71% |
| 60 | 27.99 to 28.54 | 0.13 | 0.01 | 0.226 | O 76% |
| 61 | 29.47 to 29.65 | 0.56 | 0.03 | 0.201 | O 78% |
| 62 | 29.77 to 29.91 | 0.51 | 0.03 | 0.196 | O 91% |
| 63 | 29.98 to 30.32 | 0.43 | 0.04 | 0.189 | O 75% |
| 64 | 30.27 to 30.56 | 0.47 | 0.05 | 0.185 | O 67% |
| 65 | 30.58 to 30.90 | 0.44 | 0.03 | 0.179 | O 67% |
| 66 | 30.90 to 31.28 | 0.42 | 0.03 | 0.173 | O 74% |
| 67 | 31.23 to 31.54 | 0.42 | 0.03 | 0.169 | O 83% |
| 68 | 31.50 to 31.98 | 0.45 | 0.02 | 0.163 | O 67% |
| 69 | 32.08 to 32.44 | 0.48 | 0.01 | 0.154 | O 61% |
| 70 | 32.43 to 33.02 | 0.48 | 0.02 | 0.147 | O 61% |
| 71 | 32.79 to 33.31 | 0.46 | 0.03 | 0.143 | O 59% |
| 72 | 32.92 to 33.62 | 0.45 | 0.03 | 0.139 | O 59% |
| 73 | 33.47 to 35.31 | 0.41 | 0.03 | 0.121 | O 60% |
| 74 | 34.69 to 35.80 | 0.37 | 0.02 | 0.114 | O 61% |
| 75 | 35.32 to 36.67 | 0.38 | 0.02 | 0.108 | O 62% |

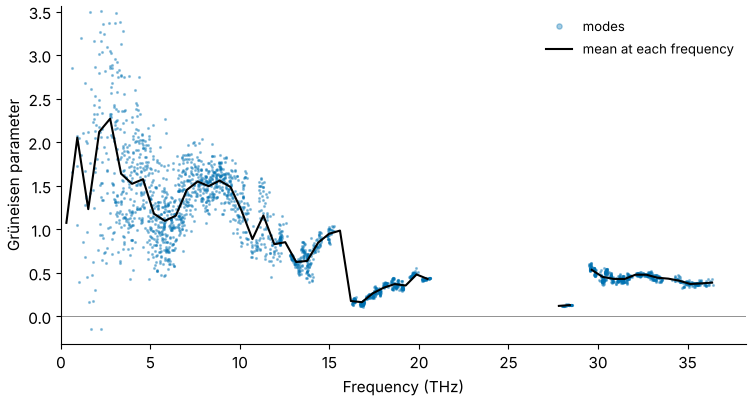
The volume Grüneisen parameters of 2,500 modes of F3 picked at random from the mesh, of which 21 lie outside the plot. A positive one softens as the crystal swells. Modes with a negative one hold 0.6% of the heat capacity at 300 K.

#### Expansion to first order

Warming at a fixed cell builds up a thermal pressure, positive in compression, whose slope with temperature is Σ c·γᵢ/V over the modes, where c is a mode's heat capacity. Letting the cell yield turns that into α = S·Σ c·γ/V. At 300 K, Cv = 1.9885 k per atom and V = 12.623 Å³ per atom, so Cv/V = 2.1750 MPa/K.

| Direction | γ, weighted by heat capacity | Thermal pressure's slope (MPa/K) | α (10⁻⁶/K) |
| --- | --- | --- | --- |
| xx | 1.065 | 2.316 | 7.73 |
| yy | 1.289 | 2.803 | 13.97 |
| zz | 1.176 | 2.557 | 6.39 |
| yz | −0.065 | −0.141 | −5.22 |
| xz | −0.063 | −0.136 | 2.26 |
| xy | −0.039 | −0.085 | −4.38 |

The first three add up to a volume coefficient of 28.1×10⁻⁶/K, and the shears are engineering strains. The tensor's principal values are 5.5, 7.1, 15.5×10⁻⁶/K. Zero-point motion alone swells the static cell by 0.79% in volume. The heat capacity at constant pressure adds T·V·α·C·α, which is 0.0204 k per atom at 300 K.

| T (K) | γ = αBV/Cv | α along a (10⁻⁶/K) | along b | along c | α volume | Volume over the static one (%) | Cp (J/(K mol of atoms)) |
| --- | --- | --- | --- | --- | --- | --- | --- |
| 30 | 1.797 | 0.20 | 1.34 | 1.52 | 2.30 | 0.795 | 0.886 |
| 40 | 1.771 | 0.83 | 2.62 | 2.36 | 4.24 | 0.798 | 1.655 |
| 50 | 1.716 | 1.52 | 3.90 | 3.15 | 6.28 | 0.804 | 2.532 |
| 75 | 1.599 | 3.07 | 6.64 | 4.83 | 11.11 | 0.825 | 4.816 |
| 100 | 1.517 | 4.25 | 8.71 | 6.10 | 15.14 | 0.858 | 6.916 |
| 125 | 1.451 | 5.11 | 10.25 | 7.05 | 18.30 | 0.900 | 8.754 |
| 150 | 1.393 | 5.75 | 11.41 | 7.78 | 20.76 | 0.949 | 10.352 |
| 200 | 1.299 | 6.65 | 12.98 | 8.80 | 24.22 | 1.062 | 12.974 |
| 250 | 1.229 | 7.27 | 13.96 | 9.48 | 26.49 | 1.190 | 15.036 |
| 300 | 1.175 | 7.73 | 14.60 | 9.97 | 28.09 | 1.326 | 16.702 |
| 350 | 1.135 | 8.09 | 15.05 | 10.33 | 29.28 | 1.470 | 18.065 |
| 400 | 1.103 | 8.38 | 15.38 | 10.62 | 30.19 | 1.619 | 19.185 |
| 450 | 1.079 | 8.61 | 15.63 | 10.85 | 30.90 | 1.771 | 20.108 |
| 500 | 1.061 | 8.80 | 15.83 | 11.03 | 31.47 | 1.927 | 20.872 |
| 600 | 1.034 | 9.08 | 16.10 | 11.29 | 32.29 | 2.246 | 22.044 |
| 700 | 1.017 | 9.27 | 16.27 | 11.47 | 32.85 | 2.572 | 22.884 |
| 800 | 1.005 | 9.40 | 16.40 | 11.60 | 33.24 | 2.903 | 23.507 |
| 900 | 0.996 | 9.50 | 16.48 | 11.69 | 33.52 | 3.237 | 23.987 |
| 1000 | 0.990 | 9.58 | 16.55 | 11.76 | 33.73 | 3.573 | 24.367 |

Under 30 K the mesh is too coarse for the few modes that count.

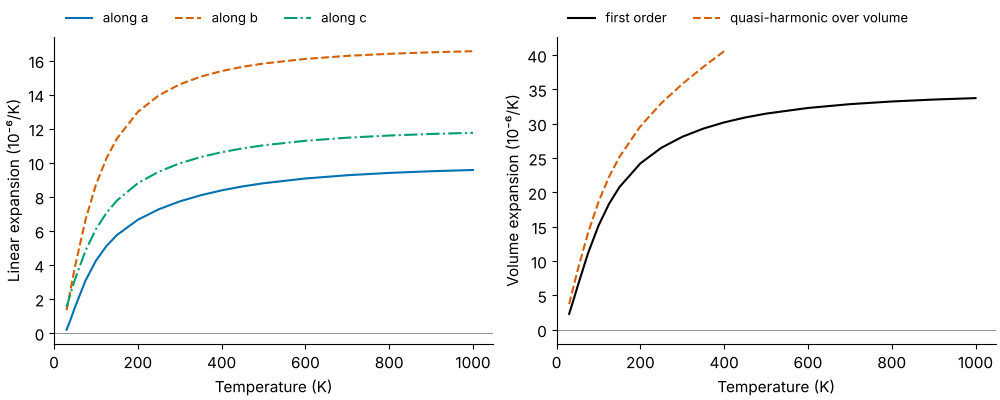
The coefficients of thermal expansion of F3, along the conventional cell's axes to first order (left) and of its volume (right). The quasi-harmonic curve ends where its least free energy leaves the volumes in the fit, or at 1,000 K.

#### The quasi-harmonic approximation over volume

At each of these volumes the cell's shape and the atoms were relaxed in the static potential, and the phonons were calculated again. Energies are in meV per atom, the static one being measured from the static minimum.

| Change (%) | Volume (Å³/atom) | Static energy | Static pressure (GPa) | Lowest mode (THz) | Mean (THz) | Phonons' free energy at 0 K | 300 K | 600 K | 900 K | In the fit |
| --- | --- | --- | --- | --- | --- | --- | --- | --- | --- | --- |
| −3.5 | 12.181 | 4.72 | 3.548 | 0.35 | 14.780 | 91.69 | 68.64 | −4.50 | −111.71 | yes |
| −2.0 | 12.370 | 1.49 | 1.936 | 0.36 | 14.634 | 90.78 | 67.28 | −6.72 | −114.88 | yes |
| −1.0 | 12.496 | 0.37 | 0.938 | 0.36 | 14.539 | 90.19 | 66.35 | −8.27 | −117.10 | yes |
| 0.0 | 12.623 | 0.00 | 0.000 | 0.37 | 14.447 | 89.62 | 65.42 | −9.85 | −119.37 | yes |
| 1.0 | 12.749 | 0.35 | −0.882 | 0.36 | 14.355 | 89.05 | 64.43 | −11.53 | −121.80 | yes |
| 2.0 | 12.875 | 1.37 | −1.704 | 0.33 | 14.266 | 88.50 | 63.41 | −13.31 | −124.38 | yes |
| 3.5 | 13.064 | 4.04 | −2.648 | 1.04i | 14.157 | 87.83 | 62.07 | −15.54 | −127.53 | no |
| 5.0 | 13.254 | 7.31 | −3.021 | 0.77i | 14.127 | 87.64 | 62.08 | −15.47 | −127.44 | no |
| 7.0 | 13.506 | 12.76 | −3.899 | 0.40i | 14.026 | 87.01 | 61.00 | −17.35 | −130.17 | no |
| 9.5 | 13.822 | 21.53 | −4.971 | 0.31 | 13.891 | 86.17 | 59.43 | −20.08 | −134.16 | no |

Modes that are imaginary or under 0.1 THz are left out of the sums, and take their entropy with them. So the fit uses the longest run of volumes round the static one in which a real lowest mode keeps a third of its frequency, the share that is left out changes by under 0.05%, the cell relaxed, and the results lie on smooth curves.

The static energy is fitted by a third-order Birch–Murnaghan curve, which gives the calculated pressures within 0.01 GPa, and the phonons' free energy by a parabola, which misses it at 300 K by at most 0.010 meV per atom. Their sum F is least at the equilibrium volume. There B = V·∂²F/∂V², α = (∂s/∂V)/B with s the entropy, and Cp = Cv + T·V·B·α².

| T (K) | Volume (Å³/atom) | B (GPa) | α volume (10⁻⁶/K) | The same to first order | Cp (J/(K mol of atoms)) |
| --- | --- | --- | --- | --- | --- |
| 0 | 12.7242 | 88.7 | 0.0 | 0.0 | 0.000 |
| 50 | 12.7261 | 88.3 | 8.6 | 6.3 | 2.596 |
| 75 | 12.7298 | 87.7 | 14.1 | 11.1 | 4.900 |
| 100 | 12.7350 | 87.0 | 18.6 | 15.1 | 7.012 |
| 125 | 12.7416 | 86.3 | 22.2 | 18.3 | 8.855 |
| 150 | 12.7490 | 85.6 | 25.2 | 20.8 | 10.457 |
| 200 | 12.7667 | 84.0 | 29.6 | 24.2 | 13.089 |
| 250 | 12.7867 | 82.4 | 33.0 | 26.5 | 15.166 |
| 300 | 12.8087 | 80.7 | 35.8 | 28.1 | 16.854 |
| 350 | 12.8325 | 79.0 | 38.3 | 29.3 | 18.245 |
| 400 | 12.8578 | 77.3 | 40.6 | 30.2 | 19.398 |

By 450 K the least free energy has left the volumes in the fit, and no value is given.

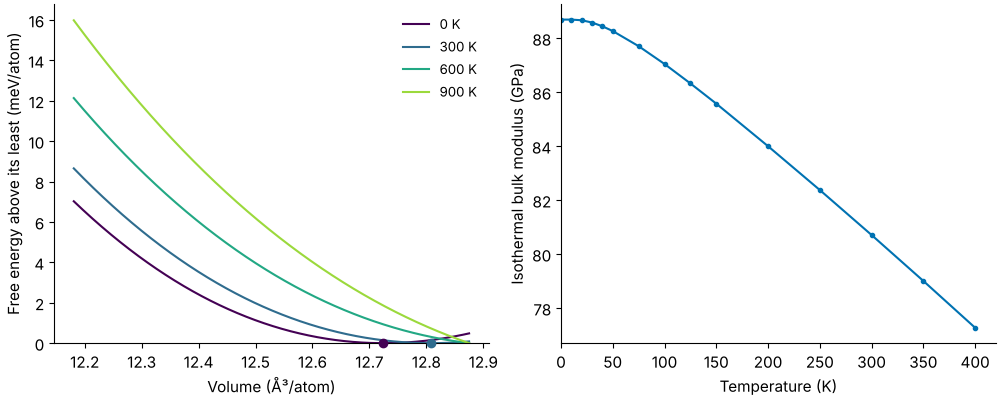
The fitted quasi-harmonic free energy of F3 against volume, each curve measured from its own lowest value, with a dot on each minimum that lies inside the range (left). The bulk modulus is the curvature at the minimum (right).

#### Error bars

The first-order calculation was repeated with a supercell of 1450 atoms, a mesh of 8×6×6 and strains of ±1.0%. Its lowest mode is 0.48 THz. At 300 K the two runs give the following.

| Run | α along a (10⁻⁶/K) | along b | along c | α volume | γ = αBV/Cv | Static B (GPa) | Cp (J/(K mol of atoms)) | Entropy (J/(K mol of atoms)) |
| --- | --- | --- | --- | --- | --- | --- | --- | --- |
| Main | 7.73 | 14.60 | 9.97 | 28.09 | 1.18 | 90.99 | 16.70 | 17.05 |
| Repeated | 8.06 | 15.36 | 10.19 | 28.57 | 1.19 | 90.88 | 16.71 | 17.06 |

The fit over volume was repeated without an outer volume.

| Fit | B (GPa) | α volume (10⁻⁶/K) |
| --- | --- | --- |
| All volumes | 80.70 | 35.78 |
| Without the smallest | 79.46 | 36.87 |

| Value | Source | Arithmetic | Change |
| --- | --- | --- | --- |
| Volume expansion, first order (10⁻⁶/K) | supercell, mesh and strain | 28.57 − 28.09 | 0.48 |
| Volume expansion, first order (10⁻⁶/K) | the two theories | 35.78 − 28.09 | 7.69 |
| Volume expansion, quasi-harmonic over volume (10⁻⁶/K) | the two theories | 28.09 − 35.78 | −7.69 |
| Volume expansion, quasi-harmonic over volume (10⁻⁶/K) | the fit's range | 36.87 − 35.78 | 1.09 |
| Grüneisen parameter, αBV/Cv | supercell, mesh and strain | 1.19 − 1.18 | 0.01 |
| Grüneisen parameter, αBV/Cv | the two theories | 7.69 × 0.0418, which is BV/Cv in 10⁶ K | 0.32 |
| Cp (J/(K mol of atoms)) | supercell, mesh and strain | 16.71 − 16.70 | 0.01 |
| Cp (J/(K mol of atoms)) | the expansion's bar | 2 × 7.70/28.09 × 0.17, which is Cp − Cv | 0.09 |
| Vibrational entropy (J/(K mol of atoms)) | supercell, mesh and strain | 17.06 − 17.05 | 0.01 |
| Static bulk modulus (GPa) | supercell, mesh and strain | 90.88 − 90.99 | −0.11 |
| Bulk modulus, quasi-harmonic over volume (GPa) | the fit's range | 79.46 − 80.70 | −1.24 |

A value's bar is the root of the sum of the squares of its changes, and at least one in the last place that is printed.

### The polymorph's values

| At 300 K | Value | Error bar | The bar covers |
| --- | --- | --- | --- |
| Volume expansion, first order (10⁻⁶/K) | 28.1 | ±7.7 | supercell, mesh and strain; the two theories |
| Volume expansion, quasi-harmonic over volume (10⁻⁶/K) | 35.8 | ±7.8 | the two theories; the fit's range |
| Grüneisen parameter, αBV/Cv | 1.18 | ±0.32 | supercell, mesh and strain; the two theories |
| Cp (J/(K mol of atoms)) | 16.70 | ±0.09 | supercell, mesh and strain; the expansion's bar |
| Vibrational entropy (J/(K mol of atoms)) | 17.05 | ±0.01 | supercell, mesh and strain |
| Static bulk modulus (GPa) | 91.0 | ±0.1 | supercell, mesh and strain |
| Bulk modulus, quasi-harmonic over volume (GPa) | 80.7 | ±1.2 | the fit's range |
| Cp (J/(g K)) | 0.708 | ±0.004 | supercell, mesh and strain; the expansion's bar |
| Debye temperature of the hot limit, from the mean square frequency (K) | 1100 | not calculated | nothing |

The linear expansion of F3 at 300 K, to first order and in 10⁻⁶/K, is:

| Run | Along a | Along b | Along c | Least principal value | Middle | Greatest |
| --- | --- | --- | --- | --- | --- | --- |
| Main | 7.7 | 14.6 | 10.0 | 5.5 | 7.1 | 15.5 |
| Repeated with other settings | 8.1 | 15.4 | 10.2 | 5.2 | 6.8 | 16.6 |

As a test, six supercells were drawn from the harmonic phonons' own distribution of displacements, with zero-point motion. This is the rms force that the harmonic constants miss in them, as a share of the whole, at the first of 100, 300 and 600 K where it passes 40%. The test's supercell is smaller than the phonons', and has harmonic constants of its own. A large share need not shift an element's mean frequency much.

| T (K) | All atoms of F3 | O | P | Ca | Sc |
| --- | --- | --- | --- | --- | --- |
| 300 | 23% | 25% | 19% | 40% | 24% |

No bar covers anharmonicity beyond the quasi-harmonic level or the functional's error. For Ca in F3 40% of the rms force isn't harmonic at 300 K, so that element's motion is rough from there. No separate long-range electric term is added to the phonons, so the splitting of longitudinal from transverse optical modes is missing at Γ and rough near it. Values above room temperature assume that the phase survives.

## Powder patterns and thermal motion of polymorph F3

DFT here is VASP in r²SCAN+rVV10.

The phonons here are calculated in the learned interatomic potential that was used for the structure search.

A powder pattern is how a laboratory would recognise the phase. The lines' places follow from the cell by Bragg's law, λ = 2d sin θ, and their strengths from the structure factor F = Σ f·exp(−2π² g·U·g)·exp(2πi g·r), summed over the atoms. Here g is the reciprocal vector of length 1/d, r an atom's place, U its tensor of mean square displacements, and f its scattering strength. For X-rays f starts at the atomic number and falls with sin θ/λ, and for neutrons it's a fixed length, which doesn't grow with the atomic number. Both come from standard tables for neutral, natural atoms. The wavelength is set to λ = 1.5406 Å (copper Kα₁) throughout.

Polymorph F3's values are those of ordering F3-1 (P1, 25 atoms) alone. It stands for 100% of the weight at 300 K, which is its own and that of any other orderings that weren't calculated and are assigned to it. It is periodic, so disorder among the sites isn't included.

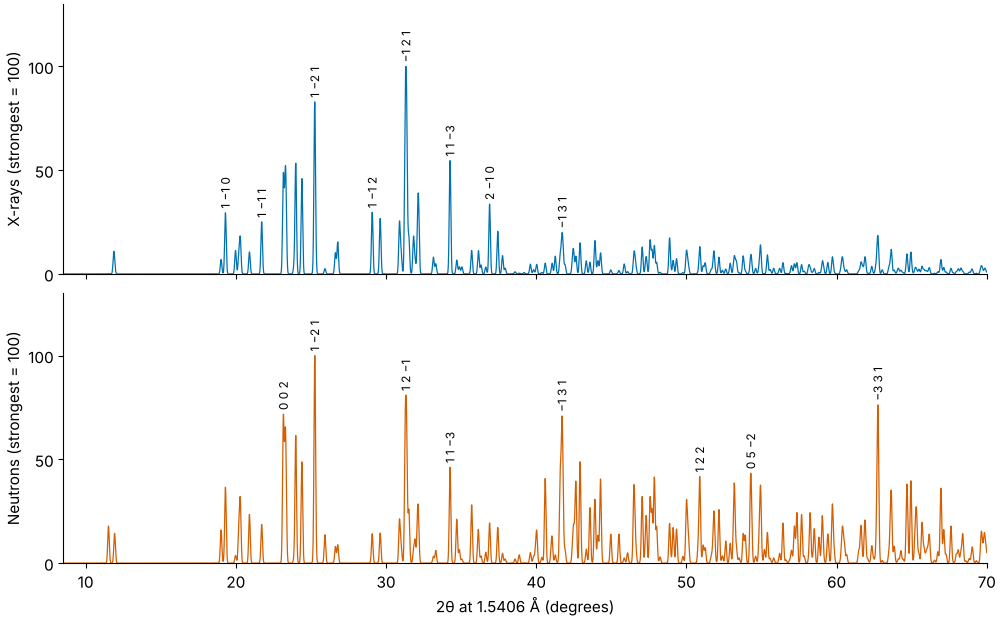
The calculated powder pattern of F3, for X-rays (top) and neutrons (bottom). Lines are given a full width of 0.12°, and some strong peaks are labelled, in the conventional cell of F3, by the reflection that adds the most at their top.

### Polymorph F3

DFT's static cell, in P1, has a = 4.874, b = 8.643 and c = 8.752 Å, with α = 116.4°, β = 95.6° and γ = 102.3°. The thermal strain comes from the learned potential's phonons in twelve strained cells. To first order it is the elastic compliance times Σ E·γ/V, where E is a mode's energy with its zero-point part, γ its Grüneisen tensor and V the volume. At 300 K that gives 0.40%, 0.59% and 0.46% along a, b and c. The cell then has a = 4.893, b = 8.694 and c = 8.792 Å, with α = 116.5°, β = 95.5° and γ = 102.4°, which is 1.3% larger in volume. The fractional coordinates are left as DFT's.

#### Thermal motion

An atom of mass m has U = Σ E·e·e*/(m·ω²), averaged over the mesh's wave vectors and summed over the branches, where E is a mode's energy with its zero-point part and e the atom's part of its eigenvector. These come from the learned potential's harmonic phonons, on a mesh of 12×8×8. A finite mesh misses a little of the longest waves' motion. At 300 K the distinct sites have the following, in Å², with B = 8π²U for the mean.

| Element and Wyckoff letter | x | y | z | Least U | Middle | Greatest | Mean U | B |
| --- | --- | --- | --- | --- | --- | --- | --- | --- |
| O a | 0.9291 | 0.8309 | 0.5937 | 0.0048 | 0.0152 | 0.0215 | 0.0138 | 1.09 |
| O a | 0.2392 | 0.8212 | 0.8889 | 0.0059 | 0.0135 | 0.0240 | 0.0145 | 1.14 |
| O a | 0.9526 | 0.7074 | 0.1928 | 0.0059 | 0.0119 | 0.0211 | 0.0129 | 1.02 |
| O a | 0.9409 | 0.4871 | 0.5872 | 0.0050 | 0.0075 | 0.0127 | 0.0084 | 0.66 |
| O a | 0.5457 | 0.9326 | 0.1856 | 0.0064 | 0.0126 | 0.0176 | 0.0122 | 0.96 |
| O a | 0.1909 | 0.1659 | 0.7902 | 0.0050 | 0.0187 | 0.0262 | 0.0166 | 1.31 |
| O a | 0.0684 | 0.3949 | 0.2917 | 0.0048 | 0.0104 | 0.0379 | 0.0177 | 1.40 |
| O a | 0.6697 | 0.5834 | 0.8812 | 0.0050 | 0.0091 | 0.0124 | 0.0088 | 0.70 |
| O a | 0.3928 | 0.1458 | 0.1070 | 0.0059 | 0.0117 | 0.0159 | 0.0112 | 0.88 |
| O a | 0.8538 | 0.0483 | 0.5006 | 0.0056 | 0.0111 | 0.0155 | 0.0107 | 0.85 |
| O a | 0.4555 | 0.5042 | 0.0996 | 0.0061 | 0.0080 | 0.0149 | 0.0097 | 0.76 |
| O a | 0.2944 | 0.3076 | 0.4974 | 0.0061 | 0.0126 | 0.0156 | 0.0114 | 0.90 |
| O a | 0.8327 | 0.3740 | 0.9576 | 0.0057 | 0.0085 | 0.0135 | 0.0092 | 0.73 |
| O a | 0.4311 | 0.6324 | 0.5619 | 0.0052 | 0.0098 | 0.0155 | 0.0102 | 0.80 |
| O a | 0.7720 | 0.9941 | 0.9652 | 0.0052 | 0.0135 | 0.0162 | 0.0116 | 0.92 |
| O a | 0.3258 | 0.9943 | 0.5108 | 0.0044 | 0.0074 | 0.0116 | 0.0078 | 0.62 |
| P a | 0.4877 | 0.9718 | 0.0331 | 0.0041 | 0.0056 | 0.0083 | 0.0060 | 0.47 |
| P a | 0.0770 | 0.0106 | 0.6044 | 0.0039 | 0.0059 | 0.0074 | 0.0057 | 0.45 |
| P a | 0.7349 | 0.5468 | 0.0368 | 0.0049 | 0.0051 | 0.0080 | 0.0060 | 0.47 |
| P a | 0.1855 | 0.4558 | 0.4860 | 0.0047 | 0.0052 | 0.0065 | 0.0055 | 0.43 |
| Ca a | 0.0710 | 0.0151 | 0.2630 | 0.0064 | 0.0091 | 0.0098 | 0.0085 | 0.67 |
| Ca a | 0.4866 | 0.7565 | 0.3606 | 0.0060 | 0.0143 | 0.0188 | 0.0130 | 1.03 |
| Ca a | 0.6644 | 0.2786 | 0.6554 | 0.0056 | 0.0095 | 0.0112 | 0.0088 | 0.69 |
| Sc a | 0.8273 | 0.7198 | 0.7484 | 0.0048 | 0.0057 | 0.0078 | 0.0061 | 0.48 |
| Sc a | 0.1303 | 0.2741 | 0.0420 | 0.0046 | 0.0055 | 0.0093 | 0.0065 | 0.51 |

| T (K) | Mean U of O | Mean U of P | Mean U of Ca | Mean U of Sc |
| --- | --- | --- | --- | --- |
| 0 | 0.0037 | 0.0017 | 0.0026 | 0.0018 |
| 100 | 0.0053 | 0.0026 | 0.0041 | 0.0027 |
| 200 | 0.0083 | 0.0041 | 0.0070 | 0.0044 |
| 300 | 0.0117 | 0.0058 | 0.0101 | 0.0063 |
| 400 | 0.0151 | 0.0075 | 0.0132 | 0.0082 |
| 600 | 0.0222 | 0.0110 | 0.0197 | 0.0122 |
| 900 | 0.0330 | 0.0164 | 0.0293 | 0.0181 |

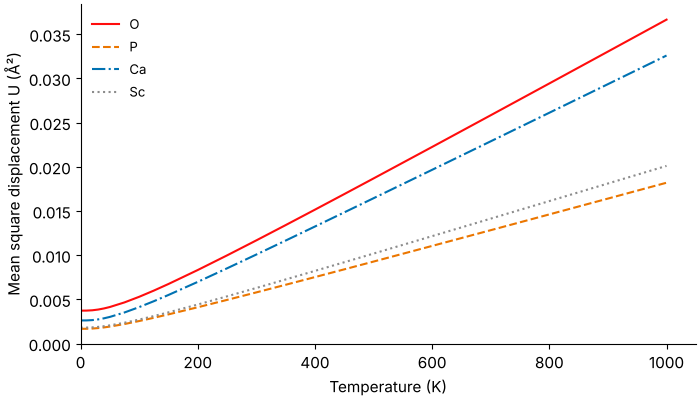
The harmonic mean square displacement along one direction in F3, averaged over directions and over each element's atoms. What remains at 0 K is zero-point motion.

#### The strongest X-ray line, worked through

For −1 2 1, d = 2.8493 Å, so 2θ = 31.37° and sin θ/λ = 0.1755 per Å. Each element's sum is over its atoms in the calculated cell of 25, and holds their phases and thermal factors.

| Element | f (electrons) | Sum, real part | Imaginary part |
| --- | --- | --- | --- |
| O | 6.04 | −0.221 | −0.357 |
| P | 10.93 | −2.471 | 1.332 |
| Ca | 14.99 | −1.512 | 1.311 |
| Sc | 15.86 | −1.586 | 1.000 |

Adding f times each sum gives |F| = 90.0 electrons. The line's strength is |F|² times the number of equivalent reflections, 2, times the Lorentz and polarisation factor (1 + cos²2θ)/(sin²θ·cos θ) = 24.6. Neutrons have the same form without the factor 1 + cos²2θ.

#### Lines

From 2θ = 3.1° to 70°, 254 distinct reflections reach 1% of the strongest for X-rays or for neutrons. These are the 150 strongest. Reflections that overlap are listed apart.

| h k l | d (Å) | 2θ (°) | Equivalents | X-ray F (electrons) | X-ray strength (strongest = 100) | Neutron F (fm) | Neutron strength (strongest = 100) |
| --- | --- | --- | --- | --- | --- | --- | --- |
| 0 0 1 | 7.6747 | 11.52 | 2 | 1.5 | 0.2 | 10.0 | 26.4 |
| 0 1 0 | 7.4476 | 11.87 | 2 | 12.1 | 13.5 | 2.1 | 1.1 |
| 0 1 −1 | 7.4134 | 11.93 | 2 | 6.2 | 3.6 | 9.1 | 20.6 |
| 1 0 0 | 4.6626 | 19.02 | 2 | 16.8 | 10.0 | 15.4 | 23.6 |
| 1 −1 0 | 4.5936 | 19.31 | 2 | 35.1 | 42.3 | 23.7 | 54.1 |
| 1 0 −1 | 4.4409 | 19.98 | 2 | 22.5 | 16.2 | 7.8 | 5.5 |
| 0 1 1 | 4.3930 | 20.20 | 2 | 20.0 | 12.5 | 16.1 | 22.8 |
| 0 1 −2 | 4.3719 | 20.30 | 2 | 27.8 | 23.9 | 22.2 | 43.2 |
| 0 2 −1 | 4.2459 | 20.91 | 2 | 22.9 | 15.2 | 20.5 | 34.7 |
| 1 −1 1 | 4.0884 | 21.72 | 2 | 36.6 | 36.0 | 19.0 | 27.5 |
| 0 0 2 | 3.8373 | 23.16 | 2 | 52.9 | 65.9 | 38.5 | 100.0 |
| 1 1 −1 | 3.8191 | 23.27 | 2 | 40.5 | 38.1 | 29.1 | 56.7 |
| −1 1 1 | 3.8094 | 23.33 | 2 | 46.2 | 49.4 | 29.0 | 56.0 |
| 0 2 −2 | 3.7067 | 23.99 | 2 | 59.0 | 76.0 | 37.9 | 90.7 |
| 1 0 1 | 3.6455 | 24.40 | 2 | 55.9 | 65.9 | 34.4 | 72.2 |
| 1 −2 1 | 3.5253 | 25.24 | 2 | 64.5 | 81.6 | 38.7 | 85.6 |
| 1 1 0 | 3.5210 | 25.27 | 2 | 46.5 | 42.3 | 34.8 | 69.3 |
| 1 −2 0 | 3.4332 | 25.93 | 2 | 14.1 | 3.7 | 19.3 | 20.3 |
| 1 0 −2 | 3.3450 | 26.63 | 2 | 28.7 | 14.5 | 15.1 | 11.8 |
| 1 1 −2 | 3.3257 | 26.78 | 2 | 35.7 | 22.0 | 16.0 | 13.1 |
| 1 −1 2 | 3.0683 | 29.08 | 2 | 54.1 | 42.5 | 21.9 | 20.9 |
| 1 −2 2 | 3.0145 | 29.61 | 2 | 52.3 | 38.3 | 22.6 | 21.5 |
| 0 1 2 | 2.8920 | 30.89 | 2 | 52.4 | 35.1 | 27.9 | 30.3 |
| 0 1 −3 | 2.8820 | 31.00 | 2 | 34.0 | 14.6 | 17.5 | 11.9 |
| 1 2 −1 | 2.8575 | 31.28 | 2 | 86.5 | 93.0 | 46.0 | 80.5 |
| 0 2 1 | 2.8547 | 31.31 | 2 | 34.7 | 14.9 | 17.1 | 11.1 |
| −1 2 1 | 2.8493 | 31.37 | 2 | 90.0 | 100.0 | 46.7 | 82.7 |
| 0 2 −3 | 2.8392 | 31.48 | 2 | 26.8 | 8.8 | 13.8 | 7.2 |
| −1 1 2 | 2.8354 | 31.53 | 2 | 39.3 | 18.9 | 29.2 | 32.1 |
| 1 1 1 | 2.8092 | 31.83 | 2 | 45.6 | 24.8 | 15.0 | 8.3 |
| 1 2 −2 | 2.8004 | 31.93 | 2 | 26.7 | 8.5 | 20.8 | 15.9 |
| 0 3 −1 | 2.7864 | 32.10 | 2 | 43.7 | 22.4 | 28.2 | 28.9 |
| 0 3 −2 | 2.7810 | 32.16 | 2 | 61.0 | 43.6 | 24.7 | 22.1 |
| 1 −3 1 | 2.7001 | 33.15 | 2 | 32.4 | 11.5 | 11.9 | 4.8 |
| 1 0 2 | 2.6876 | 33.31 | 2 | 25.4 | 7.0 | 16.3 | 9.0 |
| 1 1 −3 | 2.6151 | 34.26 | 2 | 87.6 | 78.2 | 46.1 | 68.4 |
| 1 −3 2 | 2.5826 | 34.71 | 2 | 31.0 | 9.6 | 31.6 | 31.3 |
| 1 2 0 | 2.5702 | 34.88 | 2 | 22.3 | 4.9 | 17.5 | 9.5 |
| 1 −3 0 | 2.5130 | 35.70 | 2 | 41.7 | 16.2 | 37.3 | 41.5 |
| 0 3 0 | 2.4825 | 36.15 | 2 | 41.8 | 15.8 | 23.9 | 16.6 |
| 2 −1 0 | 2.4343 | 36.89 | 2 | 74.5 | 48.2 | 32.0 | 28.7 |
| 1 −2 3 | 2.4002 | 37.44 | 2 | 59.2 | 29.4 | 30.5 | 25.3 |
| 2 0 −1 | 2.3807 | 37.76 | 2 | 39.1 | 12.6 | 16.1 | 7.0 |
| 2 −2 1 | 2.2504 | 40.03 | 2 | 29.9 | 6.5 | 29.6 | 21.2 |
| 2 0 −2 | 2.2204 | 40.60 | 2 | 32.6 | 7.5 | 50.5 | 60.3 |
| 1 1 2 | 2.1994 | 41.00 | 2 | 7.8 | 0.4 | 19.8 | 9.1 |
| 0 2 2 | 2.1965 | 41.06 | 2 | 32.3 | 7.1 | 23.9 | 13.2 |
| 0 2 −4 | 2.1860 | 41.27 | 2 | 42.6 | 12.3 | 16.1 | 5.9 |
| 1 3 −1 | 2.1696 | 41.59 | 2 | 42.9 | 12.2 | 50.5 | 57.6 |
| −1 3 1 | 2.1643 | 41.70 | 2 | 51.5 | 17.5 | 53.9 | 65.5 |
| −1 1 3 | 2.1626 | 41.73 | 2 | 25.0 | 4.1 | 31.7 | 22.7 |
| 1 2 1 | 2.1604 | 41.78 | 2 | 47.0 | 14.6 | 40.9 | 37.6 |
| −2 2 1 | 2.1535 | 41.92 | 2 | 30.7 | 6.2 | 20.7 | 9.6 |
| −2 1 2 | 2.1262 | 42.48 | 2 | 45.6 | 13.2 | 25.2 | 13.9 |
| 0 1 −4 | 2.1203 | 42.60 | 2 | 14.6 | 1.3 | 29.1 | 18.4 |
| 1 3 −3 | 2.1183 | 42.65 | 2 | 42.1 | 11.1 | 44.5 | 42.9 |
| 2 0 1 | 2.1058 | 42.91 | 2 | 55.7 | 19.2 | 54.8 | 64.3 |
| 1 −4 2 | 2.1041 | 42.95 | 2 | 21.4 | 2.8 | 21.7 | 10.0 |
| 0 3 −4 | 2.0754 | 43.57 | 2 | 36.7 | 8.1 | 43.5 | 39.5 |
| 2 1 0 | 2.0616 | 43.88 | 2 | 23.2 | 3.2 | 27.4 | 15.5 |
| 1 0 3 | 2.0602 | 43.91 | 2 | 58.0 | 19.8 | 38.2 | 30.0 |
| 2 −3 1 | 2.0519 | 44.10 | 2 | 38.0 | 8.4 | 30.1 | 18.5 |
| 2 −2 2 | 2.0442 | 44.27 | 2 | 28.3 | 4.6 | 44.3 | 39.7 |
| 1 2 −4 | 2.0435 | 44.29 | 2 | 37.7 | 8.2 | 30.9 | 19.4 |
| 2 −3 0 | 2.0144 | 44.96 | 2 | 22.3 | 2.8 | 32.3 | 20.6 |
| 2 −1 2 | 1.9916 | 45.51 | 2 | 20.9 | 2.4 | 32.7 | 20.7 |
| 2 −3 2 | 1.9516 | 46.50 | 2 | 43.4 | 9.7 | 48.4 | 43.6 |
| 2 0 −3 | 1.9493 | 46.55 | 2 | 40.5 | 8.5 | 32.4 | 19.5 |
| 2 1 −3 | 1.9461 | 46.63 | 2 | 30.1 | 4.7 | 22.5 | 9.4 |
| 1 0 −4 | 1.9296 | 47.06 | 2 | 60.5 | 18.4 | 50.2 | 46.0 |
| 1 −2 4 | 1.9207 | 47.29 | 2 | 34.0 | 5.7 | 30.7 | 17.0 |
| 0 0 4 | 1.9187 | 47.34 | 2 | 39.9 | 7.9 | 34.6 | 21.6 |
| 2 2 −2 | 1.9096 | 47.58 | 2 | 68.4 | 23.0 | 50.6 | 45.8 |
| −2 2 2 | 1.9047 | 47.71 | 2 | 56.9 | 15.8 | 45.1 | 36.3 |
| 1 −3 4 | 1.8989 | 47.87 | 2 | 63.4 | 19.5 | 58.5 | 60.7 |
| 1 3 −4 | 1.8932 | 48.02 | 2 | 40.2 | 7.8 | 38.0 | 25.4 |
| 0 4 0 | 1.8619 | 48.88 | 2 | 72.3 | 24.2 | 40.3 | 27.7 |
| 0 4 −4 | 1.8533 | 49.12 | 2 | 45.2 | 9.4 | 38.7 | 25.4 |
| 2 1 1 | 1.8455 | 49.34 | 2 | 48.3 | 10.6 | 38.0 | 24.3 |
| 1 −1 4 | 1.8231 | 49.99 | 2 | 34.5 | 5.2 | 23.4 | 9.0 |
| 2 2 −3 | 1.8228 | 50.00 | 2 | 36.6 | 5.9 | 37.4 | 23.0 |
| −1 2 3 | 1.8206 | 50.06 | 2 | 38.7 | 6.6 | 31.4 | 16.2 |
| −1 3 2 | 1.8179 | 50.14 | 2 | 31.2 | 4.3 | 30.1 | 14.8 |
| 1 4 −2 | 1.7964 | 50.78 | 2 | 17.0 | 1.2 | 26.3 | 11.1 |
| 1 2 2 | 1.7929 | 50.89 | 2 | 66.7 | 18.7 | 61.4 | 60.3 |
| 2 −4 1 | 1.7856 | 51.11 | 2 | 35.9 | 5.4 | 28.3 | 12.7 |
| 1 4 −3 | 1.7810 | 51.25 | 2 | 34.8 | 5.0 | 24.0 | 9.1 |
| 2 −4 2 | 1.7626 | 51.83 | 2 | 56.8 | 13.0 | 45.0 | 31.4 |
| 0 2 3 | 1.7520 | 52.16 | 2 | 53.9 | 11.6 | 49.8 | 38.1 |
| 0 3 2 | 1.7381 | 52.62 | 2 | 29.5 | 3.4 | 32.3 | 15.8 |
| 0 3 −5 | 1.7289 | 52.92 | 2 | 43.7 | 7.4 | 30.7 | 14.1 |
| −1 1 4 | 1.7221 | 53.14 | 2 | 34.2 | 4.5 | 37.8 | 21.2 |
| 1 −5 2 | 1.7204 | 53.20 | 2 | 46.0 | 8.0 | 49.3 | 36.2 |
| 2 −4 0 | 1.7166 | 53.33 | 2 | 44.8 | 7.6 | 25.3 | 9.5 |
| 2 −1 3 | 1.7032 | 53.78 | 2 | 57.8 | 12.4 | 37.5 | 20.6 |
| 1 2 −5 | 1.6991 | 53.92 | 2 | 24.5 | 2.2 | 36.6 | 19.5 |
| 0 5 −2 | 1.6891 | 54.27 | 2 | 45.6 | 7.6 | 55.8 | 44.8 |
| 0 5 −3 | 1.6870 | 54.34 | 2 | 39.3 | 5.6 | 40.9 | 24.1 |
| 2 0 −4 | 1.6725 | 54.85 | 2 | 34.0 | 4.1 | 33.7 | 16.1 |
| 0 1 −5 | 1.6703 | 54.92 | 2 | 59.2 | 12.4 | 42.3 | 25.3 |
| 1 −5 1 | 1.6696 | 54.95 | 2 | 45.0 | 7.2 | 44.9 | 28.4 |
| 2 2 −4 | 1.6629 | 55.19 | 2 | 6.2 | 0.1 | 26.3 | 9.7 |
| 2 −4 3 | 1.6574 | 55.39 | 2 | 55.8 | 10.8 | 38.8 | 21.0 |
| 0 4 −5 | 1.6293 | 56.43 | 2 | 48.4 | 7.8 | 45.9 | 28.5 |
| 0 5 −1 | 1.6145 | 56.99 | 2 | 41.7 | 5.7 | 26.2 | 9.1 |
| 2 1 2 | 1.6098 | 57.18 | 2 | 36.4 | 4.3 | 35.4 | 16.6 |
| 3 −2 0 | 1.6090 | 57.21 | 2 | 27.5 | 2.4 | 27.1 | 9.7 |
| 2 3 −1 | 1.6053 | 57.35 | 2 | 49.0 | 7.7 | 52.1 | 35.8 |
| 1 −3 5 | 1.5972 | 57.67 | 2 | 45.0 | 6.4 | 51.4 | 34.6 |
| −2 4 1 | 1.5830 | 58.23 | 2 | 33.8 | 3.5 | 52.2 | 35.1 |
| 1 −2 5 | 1.5762 | 58.51 | 2 | 34.7 | 3.7 | 43.7 | 24.5 |
| 3 −2 1 | 1.5685 | 58.82 | 2 | 18.7 | 1.1 | 38.1 | 18.4 |
| 1 0 −5 | 1.5635 | 59.03 | 2 | 32.4 | 3.2 | 43.4 | 23.8 |
| −2 1 4 | 1.5627 | 59.07 | 2 | 42.6 | 5.5 | 28.7 | 10.4 |
| 3 0 0 | 1.5542 | 59.42 | 2 | 42.2 | 5.3 | 31.8 | 12.6 |
| 2 3 −4 | 1.5470 | 59.72 | 2 | 59.2 | 10.3 | 51.1 | 32.4 |
| 3 −1 1 | 1.5447 | 59.82 | 2 | 21.2 | 1.3 | 26.6 | 8.8 |
| 3 −3 0 | 1.5312 | 60.41 | 2 | 52.3 | 7.8 | 40.3 | 19.8 |
| 1 4 −5 | 1.5288 | 60.51 | 2 | 29.8 | 2.5 | 33.2 | 13.4 |
| 1 2 3 | 1.5044 | 61.60 | 2 | 25.6 | 1.8 | 35.8 | 15.2 |
| 2 −5 3 | 1.5031 | 61.66 | 2 | 32.5 | 2.9 | 29.7 | 10.4 |
| 3 1 −1 | 1.4986 | 61.86 | 2 | 46.6 | 5.9 | 40.2 | 19.0 |
| 2 3 0 | 1.4973 | 61.92 | 2 | 42.8 | 5.0 | 28.5 | 9.6 |
| 1 3 2 | 1.4883 | 62.34 | 2 | 43.9 | 5.1 | 32.0 | 11.9 |
| 2 2 −5 | 1.4804 | 62.71 | 2 | 36.7 | 3.5 | 34.4 | 13.6 |
| 3 0 −3 | 1.4803 | 62.71 | 2 | 68.8 | 12.5 | 65.6 | 49.6 |
| −3 3 1 | 1.4790 | 62.77 | 2 | 76.3 | 15.3 | 78.1 | 70.2 |
| 3 0 1 | 1.4621 | 63.58 | 2 | 32.5 | 2.7 | 43.3 | 21.2 |
| 1 1 4 | 1.4608 | 63.65 | 2 | 66.2 | 11.1 | 58.5 | 38.6 |
| −2 3 3 | 1.4480 | 64.28 | 2 | 31.3 | 2.4 | 28.1 | 8.8 |
| 1 −6 3 | 1.4400 | 64.68 | 2 | 67.3 | 11.1 | 64.0 | 45.1 |
| 2 4 −3 | 1.4389 | 64.73 | 2 | 29.5 | 2.1 | 32.2 | 11.4 |
| 2 0 −5 | 1.4348 | 64.94 | 2 | 70.5 | 12.1 | 69.6 | 53.1 |
| 3 −4 1 | 1.4295 | 65.21 | 2 | 29.2 | 2.1 | 33.0 | 11.9 |
| 3 −1 2 | 1.4286 | 65.26 | 2 | 21.4 | 1.1 | 32.0 | 11.1 |
| 0 4 2 | 1.4273 | 65.32 | 2 | 31.5 | 2.4 | 52.4 | 29.9 |
| 2 3 −5 | 1.4204 | 65.68 | 2 | 44.3 | 4.7 | 47.9 | 24.8 |
| 1 4 1 | 1.4178 | 65.82 | 2 | 33.4 | 2.6 | 29.1 | 9.1 |
| 2 −5 4 | 1.4115 | 66.15 | 2 | 22.9 | 1.2 | 31.1 | 10.3 |
| −1 5 1 | 1.4110 | 66.18 | 2 | 36.7 | 3.2 | 28.8 | 8.8 |
| 1 −6 4 | 1.3969 | 66.93 | 2 | 53.8 | 6.6 | 57.7 | 34.9 |
| 3 2 −2 | 1.3962 | 66.97 | 2 | 40.8 | 3.8 | 44.8 | 21.1 |
| 0 6 −2 | 1.3932 | 67.13 | 2 | 44.0 | 4.4 | 47.6 | 23.7 |
| −3 3 2 | 1.3845 | 67.61 | 2 | 41.4 | 3.8 | 50.4 | 26.3 |
| 0 1 −6 | 1.3757 | 68.10 | 2 | 39.1 | 3.4 | 29.3 | 8.8 |
| 3 2 −1 | 1.3704 | 68.40 | 2 | 28.1 | 1.7 | 43.4 | 19.2 |
| 1 −4 6 | 1.3493 | 69.62 | 2 | 40.9 | 3.5 | 41.8 | 17.4 |
| 0 5 1 | 1.3463 | 69.80 | 2 | 18.4 | 0.7 | 34.2 | 11.6 |
| 3 1 1 | 1.3453 | 69.86 | 2 | 39.5 | 3.3 | 35.5 | 12.5 |
| 2 0 4 | 1.3438 | 69.95 | 2 | 28.5 | 1.7 | 32.2 | 10.3 |

### Limits

As a test, six supercells were drawn from the harmonic phonons' own distribution of displacements, with zero-point motion. This is the rms force that the harmonic constants miss in them, as a share of the whole, at the first of 100, 300 and 600 K where it passes 40%. The test's supercell is smaller than the phonons', and has harmonic constants of its own. A large share need not shift an element's mean frequency much.

| T (K) | All atoms of F3 | O | P | Ca | Sc |
| --- | --- | --- | --- | --- | --- |
| 300 | 23% | 25% | 19% | 40% | 24% |

Texture, absorption, anomalous scattering and diffuse scattering are left out. Each ordering is periodic, so lines that come only from its order would be weaker, broader or absent in a disordered sample. For Ca in F3 40% of the rms force isn't harmonic at 300 K, so that element's motion is rough from there. No separate long-range electric term is added to the phonons, so the splitting of longitudinal from transverse optical modes is missing at Γ and rough near it.

## Local structure and the atoms' vibrations of polymorph F3

The phonons here are calculated in the learned interatomic potential that was used for the structure search.

Total scattering and X-ray absorption fine structure see distances between atoms, blurred by vibration. Neighbours tend to move together, so the blur is less than their separate motions would give. For two atoms joined by the unit vector d, the mean square relative displacement is σ² = d·U₁·d + d·U₂·d − 2⟨(d·u₁)(d·u₂)⟩, where U is an atom's own mean square displacement and the last term is summed over all the phonons with their phases.

Polymorph F3's values are those of ordering F3-1 (P1, 25 atoms) alone. It stands for 100% of the weight at 300 K, which is its own and that of any other orderings that weren't calculated and are assigned to it. It is periodic, so disorder among the sites isn't included.

### Polymorph F3

The phonons are the learned potential's, from a supercell of 3275 atoms and a mesh of 12×8×8 wave vectors. Distances are those of its static structure, with no thermal expansion.

#### Near contacts

Each row is a set of contacts that symmetry makes equal, in the first shell of its two elements. Two elements are listed if their shortest distance is within 1.25 times the larger of their nearest-neighbour distances. A shell ends at the widest gap in their distances that begins within 1.35 times the shortest. σ² is in Å². The last column is the share of the two atoms' separate motion at 300 K that their moving together removes.

| Pair | Length (Å) | In the primitive cell | σ² at 20 K | σ² at 100 K | σ² at 200 K | σ² at 300 K | σ² at 450 K | σ² at 600 K | Correlation |
| --- | --- | --- | --- | --- | --- | --- | --- | --- | --- |
| P–O | 1.519 | 1 | 0.0015 | 0.0015 | 0.0015 | 0.0015 | 0.0016 | 0.0018 | 88% |
| P–O | 1.519 | 1 | 0.0015 | 0.0015 | 0.0015 | 0.0015 | 0.0016 | 0.0018 | 88% |
| P–O | 1.519 | 1 | 0.0015 | 0.0015 | 0.0015 | 0.0015 | 0.0016 | 0.0018 | 87% |
| P–O | 1.520 | 1 | 0.0015 | 0.0015 | 0.0015 | 0.0015 | 0.0016 | 0.0018 | 87% |
| P–O | 1.521 | 1 | 0.0015 | 0.0015 | 0.0015 | 0.0015 | 0.0016 | 0.0017 | 89% |
| P–O | 1.522 | 1 | 0.0015 | 0.0015 | 0.0015 | 0.0015 | 0.0016 | 0.0017 | 83% |
| P–O | 1.523 | 1 | 0.0015 | 0.0015 | 0.0015 | 0.0015 | 0.0016 | 0.0018 | 89% |
| P–O | 1.528 | 1 | 0.0015 | 0.0015 | 0.0015 | 0.0016 | 0.0017 | 0.0018 | 88% |
| P–O | 1.535 | 1 | 0.0015 | 0.0015 | 0.0016 | 0.0016 | 0.0017 | 0.0019 | 86% |
| P–O | 1.540 | 1 | 0.0016 | 0.0016 | 0.0016 | 0.0016 | 0.0018 | 0.0020 | 88% |
| P–O | 1.541 | 1 | 0.0016 | 0.0016 | 0.0016 | 0.0016 | 0.0017 | 0.0019 | 85% |
| P–O | 1.541 | 1 | 0.0016 | 0.0016 | 0.0016 | 0.0016 | 0.0017 | 0.0019 | 86% |
| P–O | 1.545 | 1 | 0.0016 | 0.0016 | 0.0016 | 0.0016 | 0.0018 | 0.0020 | 88% |
| P–O | 1.546 | 1 | 0.0016 | 0.0016 | 0.0016 | 0.0016 | 0.0018 | 0.0020 | 85% |
| P–O | 1.547 | 1 | 0.0016 | 0.0016 | 0.0016 | 0.0016 | 0.0018 | 0.0020 | 84% |
| P–O | 1.568 | 1 | 0.0017 | 0.0017 | 0.0017 | 0.0018 | 0.0020 | 0.0022 | 83% |
| Ca–O | 2.254 | 1 | 0.0032 | 0.0034 | 0.0040 | 0.0049 | 0.0065 | 0.0082 | 63% |
| Ca–O | 2.299 | 1 | 0.0037 | 0.0039 | 0.0049 | 0.0061 | 0.0084 | 0.0107 | 67% |
| Ca–O | 2.312 | 1 | 0.0038 | 0.0042 | 0.0055 | 0.0071 | 0.0099 | 0.0127 | 68% |
| Ca–O | 2.322 | 1 | 0.0037 | 0.0038 | 0.0045 | 0.0055 | 0.0074 | 0.0094 | 60% |
| Ca–O | 2.334 | 1 | 0.0038 | 0.0041 | 0.0050 | 0.0063 | 0.0085 | 0.0109 | 54% |
| Ca–O | 2.346 | 1 | 0.0042 | 0.0044 | 0.0056 | 0.0072 | 0.0099 | 0.0127 | 65% |
| Ca–O | 2.348 | 1 | 0.0040 | 0.0042 | 0.0053 | 0.0068 | 0.0094 | 0.0120 | 56% |
| Ca–O | 2.357 | 1 | 0.0042 | 0.0046 | 0.0061 | 0.0079 | 0.0110 | 0.0143 | 55% |
| Ca–O | 2.381 | 1 | 0.0047 | 0.0053 | 0.0072 | 0.0095 | 0.0134 | 0.0174 | 45% |
| Ca–O | 2.409 | 1 | 0.0044 | 0.0048 | 0.0061 | 0.0080 | 0.0111 | 0.0143 | 54% |
| Ca–O | 2.424 | 1 | 0.0053 | 0.0060 | 0.0084 | 0.0113 | 0.0160 | 0.0209 | 48% |
| Ca–O | 2.451 | 1 | 0.0057 | 0.0067 | 0.0096 | 0.0130 | 0.0186 | 0.0244 | 34% |
| Ca–O | 2.459 | 1 | 0.0055 | 0.0065 | 0.0094 | 0.0128 | 0.0183 | 0.0239 | 55% |
| Ca–O | 2.460 | 1 | 0.0054 | 0.0062 | 0.0088 | 0.0120 | 0.0170 | 0.0223 | 56% |
| Ca–O | 2.474 | 1 | 0.0052 | 0.0058 | 0.0078 | 0.0104 | 0.0146 | 0.0191 | 35% |
| Ca–O | 2.603 | 1 | 0.0067 | 0.0083 | 0.0125 | 0.0175 | 0.0253 | 0.0333 | 22% |
| Ca–O | 2.632 | 1 | 0.0067 | 0.0085 | 0.0130 | 0.0181 | 0.0263 | 0.0346 | 14% |
| Ca–O | 2.637 | 1 | 0.0088 | 0.0135 | 0.0229 | 0.0330 | 0.0485 | 0.0643 | −3% |
| Ca–O | 2.650 | 1 | 0.0078 | 0.0125 | 0.0213 | 0.0308 | 0.0453 | 0.0600 | −3% |
| Ca–O | 2.658 | 1 | 0.0067 | 0.0106 | 0.0181 | 0.0261 | 0.0383 | 0.0506 | −6% |
| Ca–O | 2.796 | 1 | 0.0080 | 0.0112 | 0.0183 | 0.0261 | 0.0382 | 0.0505 | −9% |
| Ca–O | 2.879 | 1 | 0.0085 | 0.0130 | 0.0218 | 0.0314 | 0.0462 | 0.0612 | −15% |
| Ca–O | 2.920 | 1 | 0.0103 | 0.0181 | 0.0319 | 0.0464 | 0.0687 | 0.0912 | −31% |
| Ca–O | 2.966 | 1 | 0.0133 | 0.0267 | 0.0489 | 0.0719 | 0.1070 | 0.1422 | −39% |
| Sc–O | 2.017 | 1 | 0.0025 | 0.0026 | 0.0029 | 0.0035 | 0.0045 | 0.0056 | 68% |
| Sc–O | 2.029 | 1 | 0.0026 | 0.0027 | 0.0031 | 0.0037 | 0.0048 | 0.0060 | 71% |
| Sc–O | 2.047 | 1 | 0.0027 | 0.0028 | 0.0033 | 0.0040 | 0.0053 | 0.0066 | 64% |
| Sc–O | 2.053 | 1 | 0.0027 | 0.0028 | 0.0032 | 0.0038 | 0.0050 | 0.0063 | 62% |
| Sc–O | 2.053 | 1 | 0.0027 | 0.0028 | 0.0033 | 0.0040 | 0.0052 | 0.0066 | 69% |
| Sc–O | 2.074 | 1 | 0.0027 | 0.0028 | 0.0032 | 0.0038 | 0.0049 | 0.0061 | 68% |
| Sc–O | 2.084 | 1 | 0.0027 | 0.0028 | 0.0033 | 0.0040 | 0.0052 | 0.0065 | 62% |
| Sc–O | 2.086 | 1 | 0.0030 | 0.0032 | 0.0038 | 0.0047 | 0.0062 | 0.0079 | 73% |
| Sc–O | 2.110 | 1 | 0.0033 | 0.0034 | 0.0041 | 0.0051 | 0.0069 | 0.0088 | 63% |
| Sc–O | 2.134 | 1 | 0.0033 | 0.0036 | 0.0045 | 0.0056 | 0.0077 | 0.0098 | 63% |
| Sc–O | 2.380 | 1 | 0.0062 | 0.0080 | 0.0123 | 0.0173 | 0.0250 | 0.0329 | 8% |
| Sc–O | 2.420 | 1 | 0.0062 | 0.0086 | 0.0138 | 0.0195 | 0.0284 | 0.0375 | 4% |

Where a shell is narrow, a measurement sees its thermal σ² and the static variance of its lengths added together. By kind, and split at any gap of over 0.2 Å, these are:

| Pair | Contacts in the primitive cell | Mean length (Å) | Static variance (Å²) | Thermal σ² at 20 K (Å²) | At 300 K | Range of lengths (Å) | Range of σ² at 300 K |
| --- | --- | --- | --- | --- | --- | --- | --- |
| P–O | 16 | 1.533 | 0.0002 | 0.0015 | 0.0016 | 1.519 to 1.568 | 0.0015 to 0.0018 |
| Ca–O | 24 | 2.515 | 0.0421 | 0.0060 | 0.0179 | 2.254 to 2.966 | 0.0049 to 0.0719 |
| Sc–O from 2.02 Å | 10 | 2.069 | 0.0012 | 0.0028 | 0.0042 | 2.017 to 2.134 | 0.0035 to 0.0056 |
| Sc–O from 2.38 Å | 2 | 2.400 | 0.0004 | 0.0062 | 0.0184 | 2.380 to 2.420 | 0.0173 to 0.0195 |

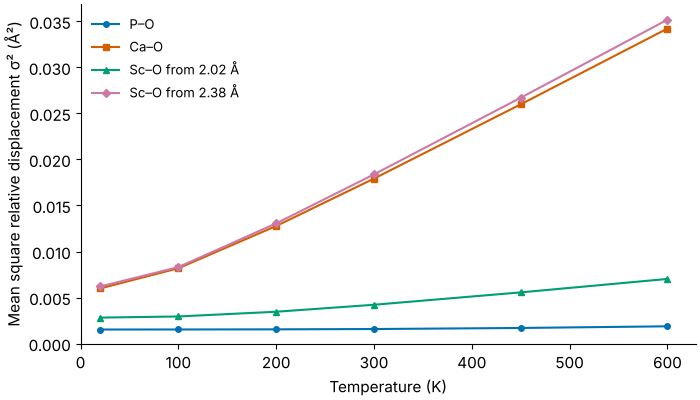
The mean σ² of each kind of near contact in F3. A stiff bond has a small value that rises slowly.

#### Pair distribution

Every pair within 13.5 Å adds a Gaussian of variance σ² at its distance. With ρᵢⱼ(r) the pairs of two elements per Å and per atom, each counted from both of its atoms, ρ the atoms per Å³ and w an element's weight, G(r) = Σ wᵢ·wⱼ·ρᵢⱼ(r)/(⟨w⟩²·r) − 4πr·ρ. Here ρ = 1/12.623. For X-rays w is taken as the atomic number, and for neutrons it is the natural element's scattering length in pymatgen's table. At 300 K, in 1/Å²:

| r (Å) | X-rays | neutrons |
| --- | --- | --- |
| 1.20 | −1.19 | −1.19 |
| 1.30 | −1.29 | −1.29 |
| 1.40 | −1.35 | −1.36 |
| 1.50 | 3.89 | 3.36 |
| 1.60 | 0.31 | 0.13 |
| 1.70 | −1.69 | −1.69 |
| 1.80 | −1.79 | −1.79 |
| 1.90 | −1.73 | −1.64 |
| 2.00 | −0.13 | 0.88 |
| 2.10 | 0.29 | 1.52 |
| 2.20 | −0.88 | −0.84 |
| 2.30 | 0.01 | −0.60 |
| 2.40 | 0.80 | 0.91 |
| 2.50 | 1.14 | 2.63 |
| 2.60 | −0.61 | 0.02 |
| 2.70 | −1.64 | −1.53 |
| 2.80 | −1.58 | −1.22 |
| 2.90 | −1.13 | −0.77 |
| 3.00 | −0.54 | −0.66 |
| 3.10 | −0.59 | −0.82 |
| 3.20 | −0.48 | −0.77 |
| 3.30 | 0.89 | 0.16 |
| 3.40 | 2.57 | 1.22 |
| 3.50 | 1.49 | 0.39 |
| 3.60 | 0.54 | −0.29 |
| 3.70 | −0.02 | −0.58 |
| 3.80 | −0.41 | −0.74 |
| 3.90 | −0.26 | −0.66 |
| 4.00 | −0.22 | −0.45 |
| 4.10 | 0.02 | 0.25 |
| 4.20 | 0.36 | 0.74 |
| 4.30 | 0.75 | 1.12 |
| 4.40 | 0.91 | 1.42 |
| 4.50 | 0.47 | 1.02 |
| 4.60 | −0.10 | 0.12 |
| 4.70 | −0.20 | −0.08 |
| 4.80 | 0.21 | 0.46 |
| 4.90 | 0.37 | 0.70 |
| 5.00 | −0.53 | 0.02 |
| 5.10 | −1.16 | −0.48 |
| 5.20 | −0.79 | −0.21 |
| 5.30 | −0.15 | 0.29 |
| 5.40 | 0.11 | 0.44 |
| 5.50 | −0.23 | −0.03 |
| 5.60 | −0.52 | −0.59 |
| 5.70 | −0.30 | −0.76 |
| 5.80 | 0.07 | −0.56 |
| 5.90 | 0.47 | −0.29 |
| 6.00 | 0.67 | −0.14 |
| 6.10 | 0.60 | 0.12 |
| 6.20 | 0.46 | 0.27 |
| 6.30 | 0.49 | 0.22 |
| 6.40 | 0.76 | 0.33 |
| 6.50 | 0.74 | 0.36 |
| 6.60 | 0.45 | 0.35 |
| 6.70 | 0.29 | 0.39 |
| 6.80 | −0.27 | −0.03 |
| 6.90 | −1.19 | −0.79 |
| 7.00 | −1.54 | −1.11 |
| 7.10 | −1.37 | −0.94 |
| 7.20 | −0.93 | −0.52 |
| 7.30 | −0.44 | −0.09 |
| 7.40 | −0.22 | 0.12 |
| 7.50 | −0.07 | 0.06 |
| 7.60 | 0.49 | 0.12 |
| 7.70 | 1.02 | 0.31 |
| 7.80 | 0.91 | 0.28 |
| 7.90 | 0.32 | 0.01 |
| 8.00 | −0.44 | −0.45 |

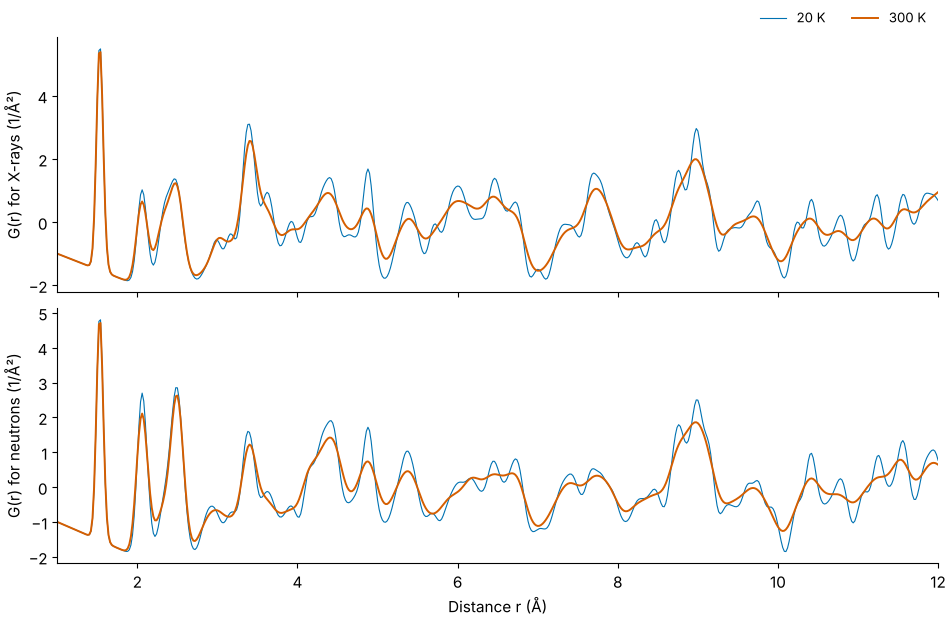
The reduced pair distribution function of F3 at 20 and 300 K, weighted for X-rays and for neutrons. The peaks' widths come from harmonic vibration alone, with no instrument's blur.

#### Kinetic energies and isotopes

An atom's kinetic energy K is half of its share of every mode's energy, and its mean force constant is its mass times its mean square angular frequency. K exceeds the classical 3kT/2 by an amount that, when hot, goes as the force constant over the mass, so among one element's sites the stiffest draws the heavy isotopes most. Modes too soft to count elsewhere are given their classical energy here. For a nominal isotope one unit heavier than the element's mean mass m, whether or not it has one, ln β = (K/kT − 3/2)/(m + 1), to first order in the mass. For the first site below at 300 K that is (62.250/25.852 − 1.5)/(16.00 + 1) = 53.41×10⁻³. Between two phases at equilibrium the difference of their 1000 ln β is the vibrational part of the fractionation, per thousand. In the heaviest elements the nucleus's size matters more.

| Element | Atoms | Nearest neighbour (Å) | K at 20 K (meV) | K at 300 K | K at 600 K | Force constant (N/m) | 1000 ln β at 300 K | At 600 K |
| --- | --- | --- | --- | --- | --- | --- | --- | --- |
| O | 1 | 1.519 | 48.420 | 62.250 | 91.652 | 390 | 53.41 | 16.04 |
| O | 1 | 1.519 | 46.331 | 60.907 | 90.810 | 366 | 50.35 | 15.08 |
| O | 1 | 1.519 | 45.793 | 59.930 | 90.100 | 344 | 48.13 | 14.27 |
| O | 1 | 1.547 | 48.274 | 60.507 | 90.184 | 342 | 49.44 | 14.37 |
| O | 1 | 1.528 | 45.955 | 59.916 | 90.030 | 341 | 48.10 | 14.19 |
| O | 1 | 1.520 | 46.498 | 61.126 | 90.967 | 371 | 50.85 | 15.26 |
| O | 1 | 1.541 | 45.406 | 59.829 | 89.965 | 339 | 47.90 | 14.12 |
| O | 1 | 1.546 | 47.320 | 60.190 | 90.065 | 340 | 48.72 | 14.23 |
| O | 1 | 1.540 | 46.872 | 60.456 | 90.310 | 348 | 49.33 | 14.51 |
| O | 1 | 1.523 | 51.363 | 63.057 | 91.891 | 393 | 55.25 | 16.31 |
| O | 1 | 1.545 | 49.032 | 61.225 | 90.640 | 355 | 51.08 | 14.89 |
| O | 1 | 1.521 | 48.190 | 61.301 | 90.891 | 366 | 51.25 | 15.17 |
| O | 1 | 1.541 | 48.756 | 61.171 | 90.662 | 357 | 50.96 | 14.91 |
| O | 1 | 1.535 | 48.217 | 60.871 | 90.512 | 353 | 50.27 | 14.74 |
| O | 1 | 1.568 | 43.226 | 57.370 | 88.229 | 287 | 42.31 | 12.14 |
| O | 1 | 1.522 | 52.113 | 63.474 | 92.175 | 401 | 56.20 | 16.63 |
| P | 1 | 1.519 | 60.569 | 71.020 | 97.040 | 1043 | 39.01 | 11.79 |
| P | 1 | 1.519 | 63.427 | 73.373 | 98.761 | 1146 | 41.85 | 12.83 |
| P | 1 | 1.519 | 60.957 | 71.171 | 97.132 | 1048 | 39.19 | 11.84 |
| P | 1 | 1.521 | 61.219 | 71.316 | 97.230 | 1054 | 39.36 | 11.90 |
| Ca | 1 | 2.346 | 20.045 | 42.698 | 79.579 | 130 | 3.69 | 0.95 |
| Ca | 1 | 2.254 | 17.556 | 42.136 | 79.297 | 112 | 3.16 | 0.82 |
| Ca | 1 | 2.299 | 21.114 | 43.198 | 79.842 | 147 | 4.16 | 1.08 |
| Sc | 1 | 2.017 | 26.690 | 45.904 | 81.321 | 274 | 6.00 | 1.58 |
| Sc | 1 | 2.047 | 27.096 | 46.104 | 81.427 | 282 | 6.17 | 1.63 |

### Limits

As a test, six supercells were drawn from the harmonic phonons' own distribution of displacements, with zero-point motion. This is the rms force that the harmonic constants miss in them, as a share of the whole, at the first of 100, 300 and 600 K where it passes 40%. The test's supercell is smaller than the phonons', and has harmonic constants of its own. A large share need not shift an element's mean frequency much.

| T (K) | All atoms of F3 | O | P | Ca | Sc |
| --- | --- | --- | --- | --- | --- |
| 300 | 23% | 25% | 19% | 40% | 24% |

The motion is harmonic, so the peaks are symmetric. These values have no error bar of their own. For Ca in F3 40% of the rms force isn't harmonic at 300 K, so that element's motion is rough from there. No separate long-range electric term is added to the phonons, so the splitting of longitudinal from transverse optical modes is missing at Γ and rough near it. The Ca–O shell has no clear end, as the next distance after 2.966 Å is 3.214 Å.

## Optical properties of Ca3Sc2P4O16 in polymorph F3

Values are for ordering F3-1 (P1) alone. It stands for 100% of this polymorph's weight at 300 K, which includes any orderings that have no DFT of their own.

#### Set-up

The cell has 25 atoms, and these vectors in Å, which fix the axes x, y and z and all fractional coordinates: a₁ = (4.8735, 0.0119, -0.0055); a₂ = (-1.8655, 8.4388, 0.0189); a₃ = (-0.8322, -4.1866, 7.6402). The ground state is that of r²SCAN+rVV10 in VASP, at 600 eV on a 5×3×3 mesh, with 168 valence electrons.

```
       N       E                     dE             d eps       ncg     rms          rms(c)
DAV:   1    -0.269350762324E+03   -0.26935E+03   -0.60198E+00  8896   0.180E+01    0.303E+00
DAV:   2    -0.269192602334E+03    0.15816E+00   -0.76667E-01  8984   0.893E+00    0.185E+00
DAV:   3    -0.269190165770E+03    0.24366E-02   -0.22897E-01  9696   0.271E+00    0.150E+00
DAV:   4    -0.269193406871E+03   -0.32411E-02   -0.63104E-02  9096   0.174E+00    0.717E-01
DAV:   5    -0.269189011367E+03    0.43955E-02   -0.12310E-02  9064   0.820E-01    0.262E-01
DAV:   6    -0.269189049275E+03   -0.37909E-04   -0.47708E-03  9208   0.445E-01    0.847E-02
DAV:   7    -0.269189058751E+03   -0.94756E-05   -0.33451E-04  9392   0.118E-01    0.654E-02
DAV:   8    -0.269189037710E+03    0.21041E-04   -0.12334E-05  4728   0.428E-02    0.527E-02
DAV:   9    -0.269189018722E+03    0.18988E-04   -0.21292E-04  8416   0.841E-02    0.170E-02
DAV:  10    -0.269189012231E+03    0.64905E-05   -0.12051E-05  4576   0.484E-02
   1 F= -.26918901E+03 E0= -.26918901E+03  d E =-.109439E-20
```

Its density was then held while many empty bands were found on other meshes. ε₂ is the sum of the squared dipoles of all the vertical transitions at each energy, integrated by tetrahedra, and ε₁ follows from it by the Kramers–Kronig relation. This treats electrons and holes as independent, so it has no excitons, no local fields and no transitions that need a phonon. These are the optical run's main settings.

```
ENCUT = 600
NBANDS = 186
ISMEAR = -5
SIGMA = 0.03
METAGGA = R2SCAN
LUSE_VDW = True
BPARAM = 11.95
CPARAM = 0.0093
ICHARG = 11
LOPTICS = True
OMEGAMAX = 120
NEDOS = 12001
CSHIFT = 1e-06
```

#### Convergence

On the 4×3×3 mesh VASP's real part begins with the static tensor:

```
  frequency dependent      REAL DIELECTRIC FUNCTION (independent particle, no local field effects) density-density
     E(ev)        X           Y           Z          XY          YZ          ZX
    0.000000    2.874499    2.908794    2.949456   -0.000075   -0.002391    0.000583
```

On the 6×4×4 mesh VASP's real part begins with the static tensor:

```
  frequency dependent      REAL DIELECTRIC FUNCTION (independent particle, no local field effects) density-density
     E(ev)        X           Y           Z          XY          YZ          ZX
    0.000000    2.875131    2.909821    2.950314    0.000129   -0.001943    0.000596
```

| Mesh | Distinct points | Bands | Complete to (eV) | Least direct gap (eV) | ε₁(0) along x | Along y | Along z | Mean |
| --- | --- | --- | --- | --- | --- | --- | --- | --- |
| 4×3×3 | 19 | 192 | 25.7 | 5.209 | 2.874 | 2.909 | 2.950 | 2.911 |
| 6×4×4 | 52 | 192 | 25.47 | 5.208 | 2.875 | 2.910 | 2.950 | 2.912 |

A run is complete up to its top band's lowest level, measured from the valence top. VASP rounds the number of bands up to suit its processors, so two meshes can have unlike numbers. The finer mesh is the one used from here on. As a check, the static limit was also summed directly from the dipoles at the mesh's points, as ε = 1 + (8π e²/V) Σ w r²/ΔE, where r² is the squared dipole as a mean over x, y and z, with e² = 14.400 eV Å, V = 314.69 Å³ and w each point's weight with its spins. That gives 2.911, against 2.912 from VASP. Up to 23 eV, where both runs are complete, this sum is 2.724 on the coarser mesh and 2.724 on the finer. The table shows how this sum and the oscillator strengths build up with the transitions' energy.

| Up to (eV) | ε₁(0) so far | Electrons' worth of strength |
| --- | --- | --- |
| 6 | 1.085 | 0.65 |
| 7 | 1.190 | 1.62 |
| 8 | 1.325 | 3.38 |
| 9 | 1.531 | 6.78 |
| 10 | 1.727 | 10.81 |
| 11 | 1.885 | 14.78 |
| 12 | 2.033 | 19.25 |
| 13 | 2.149 | 23.36 |
| 14 | 2.242 | 27.21 |
| 16 | 2.392 | 34.89 |
| 18 | 2.524 | 43.58 |
| 20 | 2.633 | 52.44 |
| 22 | 2.699 | 59.06 |
| 24 | 2.745 | 64.66 |
| 26 | 2.778 | 69.29 |
| 28 | 2.829 | 77.87 |
| 30 | 2.862 | 84.15 |
| all | 2.911 | 96.95 |

A complete set of bands would give about the cell's 168 electrons, so 71 are missing, all in transitions above 25.47 eV. One electron's strength at the energy ΔE adds (4π e² ħ²/mV)/ΔE² = 4.38 eV²/ΔE² to the static permittivity. So the permittivity here is too low, by at most 71 × 4.38/25.47² = 0.48, and by less as far as those transitions lie higher.

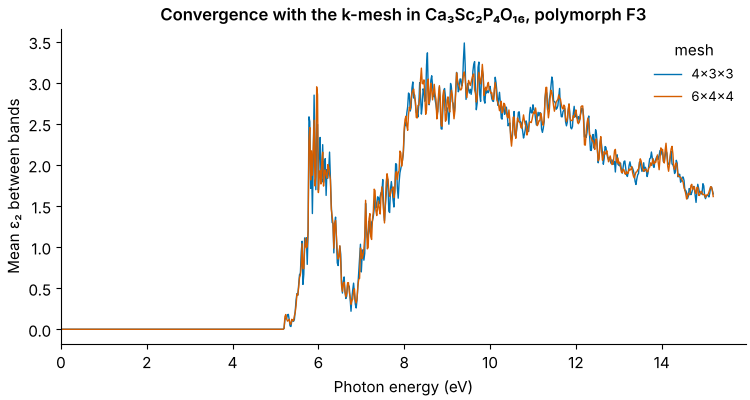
The mean ε₂ of transitions between bands on each k-mesh, as calculated, with no shift and no further smoothing.

#### The gap

The band edges were sought on the finer mesh and in a further run at the held density, at Γ and at the band edges' own points. These are VASP's levels in eV round the gap, where the edges and the least direct gap lie.

```
 k-point     2 :       0.0000   -0.5000    0.0000
  band No.  band energies     occupation
     83       2.9265      2.00000
     84       3.0574      2.00000
     85       8.3032      0.00000
     86       8.4971      0.00000
 k-point     3 :      -0.5000    0.0000    0.5000
  band No.  band energies     occupation
     83       2.8642      2.00000
     84       2.9728      2.00000
     85       8.1851      0.00000
     86       8.4855      0.00000
 k-point     1 :       0.5000    0.0000    0.2500
  band No.  band energies     occupation
     83       2.8545      2.00000
     84       2.9930      2.00000
     85       8.2011      0.00000
     86       8.4629      0.00000
```

So r²SCAN+rVV10 has the valence top at (0, -0.5, 0) and the conduction bottom at (-0.5, 0, 0.5), and its gap is 8.1851 − 3.0574 = 5.128 eV. The least direct gap is 5.208 eV, at (0.5, 0, 0.25).

A semilocal functional tends to make gaps too narrow, so the levels were calculated again in the hybrid HSE06. A gap needs fewer k-points than a spectrum does. It was run at 500 eV on a 3×2×2 mesh, with the band edges' own points added at no weight where the mesh lacks them. r²SCAN was run first with the same settings and no rVV10, to give the starting orbitals and a gap to compare with.

```
 k-point     3 :       0.0000    0.5000    0.0000
  band No.  band energies     occupation
     83       2.9432      2.00000
     84       3.0712      2.00000
     85       8.3225      0.00000
     86       8.5123      0.00000
 k-point     9 :      -0.5000    0.0000    0.5000
  band No.  band energies     occupation
     83       2.8792      2.00000
     84       2.9895      2.00000
     85       8.2044      0.00000
     86       8.5012      0.00000
```

Its gap is 8.2044 − 3.0712 = 5.133 eV, and its least direct gap among these few points 5.215 eV. The hybrid then took these settings and cycles.

```
ENCUT = 500
NBANDS = 104
GGA = PE
LHFCALC = True
HFSCREEN = 0.20787
PRECFOCK = Fast
```

```
       N       E                     dE             d eps       ncg     rms          rms(c)
DAV:   1    -0.257716586578E+03   -0.25772E+03   -0.22126E+00  3088   0.124E+01    0.178E+00
DAV:   2    -0.257735278292E+03   -0.18692E-01   -0.17220E-01  3592   0.294E+00    0.189E+00
DAV:   3    -0.257728081674E+03    0.71966E-02   -0.23215E-02  3376   0.809E-01    0.150E+00
DAV:   4    -0.257725493305E+03    0.25884E-02   -0.47134E-03  2720   0.465E-01    0.113E+00
DAV:   5    -0.257724542489E+03    0.95082E-03   -0.14066E-03  1840   0.309E-01    0.843E-01
DAV:   6    -0.257724184990E+03    0.35750E-03   -0.12148E-03  1848   0.304E-01    0.622E-01
DAV:   7    -0.257724048488E+03    0.13650E-03   -0.45126E-04  1368   0.252E-01
   1 F= -.25772405E+03 E0= -.25772405E+03  d E =-.914655E-38
```

These are its levels at every point that was run.

```
 k-point     1 :       0.0000    0.0000    0.0000
  band No.  band energies     occupation
     83       2.1201      2.00000
     84       2.1546      2.00000
     85       9.0435      0.00000
     86       9.2093      0.00000
 k-point     2 :       0.3333    0.0000    0.0000
  band No.  band energies     occupation
     83       2.0312      2.00000
     84       2.1917      2.00000
     85       8.9638      0.00000
     86       9.1753      0.00000
 k-point     3 :       0.0000    0.5000    0.0000
  band No.  band energies     occupation
     83       2.1261      2.00000
     84       2.2589      2.00000
     85       9.0057      0.00000
     86       9.2132      0.00000
 k-point     4 :       0.3333    0.5000    0.0000
  band No.  band energies     occupation
     83       2.0469      2.00000
     84       2.1908      2.00000
     85       8.9457      0.00000
     86       9.1805      0.00000
 k-point     5 :       0.0000    0.0000    0.5000
  band No.  band energies     occupation
     83       2.0443      2.00000
     84       2.2028      2.00000
     85       9.0535      0.00000
     86       9.2195      0.00000
 k-point     6 :       0.3333    0.0000    0.5000
  band No.  band energies     occupation
     83       2.0151      2.00000
     84       2.1818      2.00000
     85       8.9377      0.00000
     86       9.1963      0.00000
 k-point     7 :       0.0000    0.5000    0.5000
  band No.  band energies     occupation
     83       2.1466      2.00000
     84       2.2025      2.00000
     85       9.0296      0.00000
     86       9.2170      0.00000
 k-point     8 :       0.3333    0.5000    0.5000
  band No.  band energies     occupation
     83       2.0406      2.00000
     84       2.2175      2.00000
     85       8.9825      0.00000
     86       9.1679      0.00000
 k-point     9 :      -0.5000    0.0000    0.5000
  band No.  band energies     occupation
     83       2.0594      2.00000
     84       2.1705      2.00000
     85       8.8823      0.00000
     86       9.1960      0.00000
```

The valence top lies at (0, 0.5, 0) and the conduction bottom at (-0.5, 0, 0.5), so the gap is 8.8823 − 2.2589 = 6.623 eV. Among these points the least direct gap is 6.712 eV, at (-0.5, 0, 0.5). At the same settings the hybrid thus changes the gap by +1.490 eV. Those settings, with no rVV10, a lower cutoff and fewer points, take the gap from r²SCAN+rVV10's 5.128 to 5.133 eV, which no error bar here covers. Against the gap of the spectrum's own bands, HSE06's lies 6.6234 − 5.1277 = 1.4957 eV higher. Moving all their empty levels up by that puts their least direct gap at 5.208 + 1.496 = 6.70 eV.

For an error bar both were run again on a 2×2×2 mesh. First r²SCAN, then HSE06:

```
 k-point     3 :       0.0000    0.5000    0.0000
  band No.  band energies     occupation
     83       2.9436      2.00000
     84       3.0719      2.00000
     85       8.3230      0.00000
     86       8.5122      0.00000
 k-point     6 :       0.5000    0.0000    0.5000
  band No.  band energies     occupation
     83       2.8797      2.00000
     84       2.9899      2.00000
     85       8.2051      0.00000
     86       8.5022      0.00000
```

```
 k-point     3 :       0.0000    0.5000    0.0000
  band No.  band energies     occupation
     83       2.1250      2.00000
     84       2.2572      2.00000
     85       9.0055      0.00000
     86       9.2121      0.00000
 k-point     6 :       0.5000    0.0000    0.5000
  band No.  band energies     occupation
     83       2.0580      2.00000
     84       2.1694      2.00000
     85       8.8827      0.00000
     86       9.1966      0.00000
```

Here the gaps are 8.2051 − 3.0719 = 5.133 eV and 8.8827 − 2.2572 = 6.625 eV, so the hybrid's change is +1.492 eV. HSE06's gaps on the two meshes differ by |6.6234 − 6.6255| = 0.0021 eV.

Spin–orbit coupling was left out, since no p, d or f shell of arsenic or a heavier element makes up 5% of either band edge.

#### Which transitions are allowed

A transition's oscillator strength along an axis is f = ΔE |r|² / (ħ²/2m), with r the dipole between its two states, read from VASP's file WAVEDER. It is added up over degenerate levels, for one spin. ħ²/2m is 3.810 eV Å². Here and below, physical constants are CODATA's. V1 is the highest filled band and C1 the lowest empty one. Here a transition counts as allowed if f reaches 0.05 along some axis, as forbidden if it stays under 0.001, and as weak in between. These are the lowest at the points of the further run, among those from at most the 11 highest filled bands to at most the 7 lowest empty ones, with r²SCAN+rVV10's own energies.

At (0.5, 0, 0.25):

| ΔE (eV) | From | To | r² along x, y, z (Å²) | f along x | f along y | f along z | Kind |
| --- | --- | --- | --- | --- | --- | --- | --- |
| 5.208 | V1 (O p 98%) | C1 (Sc d 90%) | 0.0087, 0.0026, 0.0101 | 0.0120 | 0.0035 | 0.0138 | weak |
| 5.347 | V2 (O p 97%) | C1 (Sc d 90%) | 0.0057, 0.0006, 0.0094 | 0.0081 | 0.0008 | 0.0132 | weak |
| 5.470 | V1 (O p 98%) | C2 (Sc d 91%) | 0.0041, 0.0030, 0.0071 | 0.0059 | 0.0043 | 0.0103 | weak |
| 5.502 | V3 (O p 97%) | C1 (Sc d 90%) | 0.0080, 0.0051, 0.0024 | 0.0115 | 0.0074 | 0.0034 | weak |
| 5.547 | V1 (O p 98%) | C3 (Sc d 89%) | 0.0086, 0.0006, 0.0011 | 0.0125 | 0.0009 | 0.0016 | weak |
| 5.584 | V4 (O p 97%) | C1 (Sc d 90%) | 0.0049, 0.0137, 0.0069 | 0.0072 | 0.0202 | 0.0100 | weak |
| 5.588 | V1 (O p 98%) | C4 (Sc d 89%) | 0.0203, 0.0050, 0.0025 | 0.0297 | 0.0074 | 0.0036 | weak |
| 5.608 | V2 (O p 97%) | C2 (Sc d 91%) | 0.0456, 0.0041, 0.0011 | 0.0671 | 0.0060 | 0.0016 | allowed |
| 5.624 | V5 (O p 97%) | C1 (Sc d 90%) | 0.0059, 0.0020, 0.0132 | 0.0087 | 0.0029 | 0.0195 | weak |
| 5.668 | V1 (O p 98%) | C5 (Sc d 90%) | 0.0004, 0.0090, 0.0188 | 0.0005 | 0.0134 | 0.0280 | weak |
| 5.686 | V2 (O p 97%) | C3 (Sc d 89%) | 0.0037, 0.0012, 0.0046 | 0.0055 | 0.0017 | 0.0069 | weak |
| 5.707 | V6 (O p 96%) | C1 (Sc d 90%) | 0.0012, 0.0359, 0.0027 | 0.0017 | 0.0538 | 0.0040 | allowed |

At (0, -0.5, 0):

| ΔE (eV) | From | To | r² along x, y, z (Å²) | f along x | f along y | f along z | Kind |
| --- | --- | --- | --- | --- | --- | --- | --- |
| 5.246 | V1 (O p 98%) | C1 (Sc d 89%) | 0.0017, 0.0023, 0.0038 | 0.0023 | 0.0031 | 0.0052 | weak |
| 5.377 | V2 (O p 97%) | C1 (Sc d 89%) | 0.0069, 0.0257, 0.0003 | 0.0097 | 0.0363 | 0.0005 | weak |
| 5.432 | V3 (O p 98%) | C1 (Sc d 89%) | 0.0044, 0.0015, 0.0049 | 0.0063 | 0.0021 | 0.0070 | weak |
| 5.440 | V1 (O p 98%) | C2 (Sc d 89%) | 0.0018, 0.0057, 0.0038 | 0.0026 | 0.0081 | 0.0054 | weak |
| 5.529 | V1 (O p 98%) | C3 (Sc d 88%) | 0.0044, 0.0164, 0.0022 | 0.0064 | 0.0238 | 0.0032 | weak |
| 5.562 | V1 (O p 98%) | C4 (Sc d 90%) | 0.0007, 0.0077, 0.0105 | 0.0010 | 0.0112 | 0.0153 | weak |
| 5.562 | V4 (O p 98%) | C1 (Sc d 89%) | 0.0003, 0.0003, 0.0004 | 0.0004 | 0.0004 | 0.0005 | forbidden |
| 5.571 | V2 (O p 97%) | C2 (Sc d 89%) | 0.0000, 0.0021, 0.0034 | 0.0000 | 0.0030 | 0.0049 | weak |
| 5.626 | V3 (O p 98%) | C2 (Sc d 89%) | 0.0004, 0.0007, 0.0000 | 0.0006 | 0.0010 | 0.0000 | weak |
| 5.644 | V1 (O p 98%) | C5 (Sc d 90%) | 0.0012, 0.0003, 0.0131 | 0.0018 | 0.0004 | 0.0195 | weak |
| 5.660 | V2 (O p 97%) | C3 (Sc d 88%) | 0.0012, 0.0010, 0.0335 | 0.0017 | 0.0015 | 0.0497 | weak |
| 5.693 | V2 (O p 97%) | C4 (Sc d 90%) | 0.0056, 0.0011, 0.0002 | 0.0083 | 0.0016 | 0.0004 | weak |

At (-0.5, 0, 0.5):

| ΔE (eV) | From | To | r² along x, y, z (Å²) | f along x | f along y | f along z | Kind |
| --- | --- | --- | --- | --- | --- | --- | --- |
| 5.212 | V1 (O p 98%) | C1 (Sc d 90%) | 0.0057, 0.0014, 0.0032 | 0.0079 | 0.0020 | 0.0044 | weak |
| 5.321 | V2 (O p 97%) | C1 (Sc d 90%) | 0.0057, 0.0003, 0.0087 | 0.0079 | 0.0005 | 0.0121 | weak |
| 5.478 | V3 (O p 97%) | C1 (Sc d 90%) | 0.0127, 0.0051, 0.0002 | 0.0183 | 0.0073 | 0.0003 | weak |
| 5.513 | V1 (O p 98%) | C2 (Sc d 91%) | 0.0109, 0.0000, 0.0001 | 0.0158 | 0.0000 | 0.0001 | weak |
| 5.549 | V4 (O p 97%) | C1 (Sc d 90%) | 0.0025, 0.0109, 0.0058 | 0.0036 | 0.0158 | 0.0084 | weak |
| 5.571 | V1 (O p 98%) | C3 (Sc d 89%) | 0.0012, 0.0003, 0.0008 | 0.0018 | 0.0005 | 0.0012 | weak |
| 5.597 | V5 (O p 96%) | C1 (Sc d 90%) | 0.0020, 0.0001, 0.0295 | 0.0029 | 0.0001 | 0.0434 | weak |
| 5.611 | V1 (O p 98%) | C4 (Sc d 88%) | 0.0214, 0.0009, 0.0057 | 0.0315 | 0.0013 | 0.0083 | weak |
| 5.621 | V2 (O p 97%) | C2 (Sc d 91%) | 0.0536, 0.0017, 0.0000 | 0.0791 | 0.0025 | 0.0000 | allowed |
| 5.680 | V2 (O p 97%) | C3 (Sc d 89%) | 0.0062, 0.0028, 0.0094 | 0.0092 | 0.0041 | 0.0140 | weak |
| 5.695 | V6 (O p 96%) | C1 (Sc d 90%) | 0.0000, 0.0370, 0.0008 | 0.0000 | 0.0552 | 0.0013 | allowed |
| 5.704 | V1 (O p 98%) | C5 (Sc d 90%) | 0.0000, 0.0068, 0.0173 | 0.0000 | 0.0101 | 0.0259 | weak |

At Γ:

| ΔE (eV) | From | To | r² along x, y, z (Å²) | f along x | f along y | f along z | Kind |
| --- | --- | --- | --- | --- | --- | --- | --- |
| 5.378 | V1 (O p 98%) | C1 (Sc d 89%) | 0.0038, 0.0014, 0.0151 | 0.0054 | 0.0020 | 0.0213 | weak |
| 5.414 | V2 (O p 98%) | C1 (Sc d 89%) | 0.0007, 0.0000, 0.0016 | 0.0010 | 0.0000 | 0.0022 | weak |
| 5.459 | V3 (O p 97%) | C1 (Sc d 89%) | 0.0001, 0.0000, 0.0060 | 0.0001 | 0.0000 | 0.0086 | weak |
| 5.557 | V1 (O p 98%) | C2 (Sc d 89%) | 0.0087, 0.0027, 0.0085 | 0.0126 | 0.0039 | 0.0123 | weak |
| 5.582 | V4 (O p 98%) | C1 (Sc d 89%) | 0.0020, 0.0001, 0.0012 | 0.0029 | 0.0001 | 0.0018 | weak |
| 5.593 | V2 (O p 98%) | C2 (Sc d 89%) | 0.0010, 0.0001, 0.0008 | 0.0015 | 0.0002 | 0.0011 | weak |
| 5.612 | V1 (O p 98%) | C3 (Sc d 90%) | 0.0053, 0.0010, 0.0249 | 0.0078 | 0.0014 | 0.0367 | weak |
| 5.637 | V3 (O p 97%) | C2 (Sc d 89%) | 0.0000, 0.0003, 0.0000 | 0.0000 | 0.0004 | 0.0000 | forbidden |
| 5.648 | V2 (O p 98%) | C3 (Sc d 90%) | 0.0026, 0.0006, 0.0002 | 0.0039 | 0.0009 | 0.0002 | weak |
| 5.661 | V1 (O p 98%) | C4 (Sc d 90%) | 0.0069, 0.0043, 0.0414 | 0.0103 | 0.0064 | 0.0615 | allowed |
| 5.693 | V3 (O p 97%) | C3 (Sc d 90%) | 0.0070, 0.0026, 0.0004 | 0.0104 | 0.0038 | 0.0006 | weak |
| 5.697 | V2 (O p 98%) | C4 (Sc d 90%) | 0.0206, 0.0008, 0.0003 | 0.0307 | 0.0012 | 0.0005 | weak |

The lowest transition, at (0.5, 0, 0.25), goes from O p 98% to Sc d 90%. It is weak, with f = 0.014 along z. The lowest allowed one at the points listed lies 0.400 eV higher, at (0.5, 0, 0.25).

#### The spectrum

These are rows of VASP's imaginary part, every 0.1 eV and then every 0.5, on the 6×4×4 mesh, from just under the gap, before any shift.

```
  frequency dependent IMAGINARY DIELECTRIC FUNCTION (independent particle, no local field effects) density-density
     E(ev)      X         Y         Z        XY        YZ        ZX
    5.000000    0.000000    0.000000    0.000000    0.000000    0.000000    0.000000
    5.100000    0.000000    0.000000    0.000000    0.000000    0.000000    0.000000
    5.200000    0.000000    0.000000    0.000000    0.000000    0.000000    0.000000
    5.300000    0.071761    0.147335    0.113658    0.062762    0.060539    0.057649
    5.400000    0.076398    0.109085    0.123017    0.027296   -0.028762    0.035658
    5.500000    0.280466    0.537779    0.527156    0.011460    0.020731    0.098632
    5.600000    1.011923    0.593772    0.610381   -0.021895    0.127239   -0.001615
    5.700000    1.040911    0.807459    1.499709   -0.029066    0.239930   -0.142464
    5.800000    2.807053    1.463591    3.211410   -0.686660   -0.821345    1.527549
    5.900000    2.711768    1.479603    3.128159   -0.180686    0.115916   -0.119433
    6.000000    1.687613    1.338192    1.471619    0.135635   -0.040550    0.368956
    6.100000    2.103097    2.113612    2.555083    0.006305   -0.535022    0.246934
    6.200000    1.501711    2.182572    1.987597   -0.489035   -0.469142   -0.031308
    6.300000    1.052221    1.750340    1.428331   -0.179173   -0.451052   -0.007423
    6.400000    1.238475    1.037379    1.530996   -0.026502   -0.395546   -0.005656
    6.500000    0.916334    0.854324    1.448098    0.241966   -0.263491   -0.048801
    6.600000    0.443582    0.542907    0.832251    0.085986   -0.259404   -0.047038
    6.700000    0.270016    0.510247    0.904705   -0.035018    0.018657   -0.050424
    6.800000    0.225894    0.290725    0.554782   -0.037449   -0.062975   -0.093326
    6.900000    0.284700    0.430529    0.392199    0.017376    0.047210   -0.044060
    7.000000    0.736749    1.260417    1.009583    0.062251    0.473897    0.039324
    7.100000    1.414531    1.898545    1.630703    0.124250    0.428375    0.081334
    7.200000    1.367356    1.638946    1.343152   -0.134873    0.493579   -0.121230
    7.300000    1.978908    2.013371    1.336033    0.264176    0.308464   -0.199144
    7.400000    1.689330    1.720761    1.295435    0.040827    0.047454   -0.173675
    7.500000    1.770522    1.558238    1.346040    0.129322    0.138533   -0.149126
    7.600000    2.097040    2.220538    1.441413    0.049435   -0.039100    0.032799
    7.700000    1.738956    1.963021    1.398946   -0.031617   -0.010184   -0.088622
    7.800000    1.950830    2.175082    1.637744    0.119910    0.003823   -0.081104
    7.900000    2.331329    2.419587    1.990488    0.045850   -0.408025    0.240088
    8.000000    2.479072    2.624696    2.301053   -0.130798   -0.344652   -0.075843
    8.100000    2.561560    2.776571    2.531964   -0.000811   -0.180308   -0.129670
    8.200000    2.603190    3.105004    2.950406   -0.385524   -0.074095   -0.186100
    8.300000    2.634162    2.537271    2.482946   -0.286547   -0.249605   -0.075681
    8.400000    3.545923    3.197866    3.015656    0.058454   -0.230143    0.054454
    8.500000    2.409696    2.666118    2.749409    0.174288   -0.145816   -0.190327
    8.600000    2.904627    2.689966    2.957499   -0.170867    0.064942   -0.181350
    8.700000    3.114434    2.690865    3.261023   -0.228108   -0.034611   -0.021945
    8.800000    2.900123    2.715425    3.049421    0.041780    0.034197    0.191974
    8.900000    2.818055    2.862304    2.988054    0.068560    0.186429    0.219688
    9.000000    2.740972    2.688490    3.052517    0.136766    0.191275    0.299848
    9.100000    2.806085    2.984038    2.896429    0.179401   -0.053634    0.319199
    9.200000    2.700073    2.771593    3.200153    0.439226   -0.117247    0.038826
    9.300000    2.763869    2.822594    3.278961    0.339453    0.170622    0.161130
    9.400000    3.007325    3.021063    3.368043    0.288345   -0.169552    0.162910
    9.500000    2.838416    3.236058    3.019394    0.326320   -0.011042    0.061213
    9.600000    2.836475    3.154859    3.257617    0.104532    0.018951    0.012485
    9.700000    2.629064    2.727899    3.008873    0.089831    0.078249    0.024645
    9.800000    2.864583    2.970833    3.362783    0.140964   -0.065292    0.106217
    9.900000    2.637832    2.894698    3.295967    0.024401   -0.146302   -0.098146
   10.000000    2.628781    2.982678    3.230544   -0.130512    0.122900    0.006438
   10.100000    2.534587    2.964358    3.302713   -0.187291   -0.018390   -0.059492
   10.200000    2.295839    2.777110    3.127422   -0.108217    0.011332   -0.105250
   10.300000    2.282948    2.669722    3.044241   -0.160058    0.149058   -0.188509
   10.400000    2.407538    2.602896    2.720420   -0.211019    0.199356   -0.181710
   10.500000    1.991665    2.296576    2.317897   -0.144074    0.157132   -0.005631
   10.600000    2.102236    2.379002    2.385425   -0.101731    0.151397    0.060507
   10.700000    2.312399    2.734599    2.523126    0.009052    0.095232    0.079039
   10.800000    2.350586    2.542878    2.655902   -0.138145    0.096110    0.082800
   10.900000    2.311322    2.628223    2.468838   -0.061386    0.141803    0.025172
   11.000000    2.535279    2.644201    2.649689   -0.158375    0.112048    0.076457
   11.100000    2.229321    2.560312    2.615749    0.027526   -0.077588    0.024078
   11.200000    2.286673    2.631690    2.800345    0.063452    0.029372    0.004931
   11.300000    2.615965    2.971312    3.255055   -0.008034   -0.109072    0.010174
   11.400000    2.892208    2.578338    2.958899   -0.042407    0.165653   -0.079517
   11.500000    2.776642    2.452233    2.710229    0.007648    0.131476   -0.063272
   11.600000    3.049154    2.815036    2.765006    0.304462   -0.064278   -0.104724
   11.700000    2.644944    2.726916    2.664446    0.152170    0.115785   -0.065911
   11.800000    2.511513    2.533402    2.590350    0.238504    0.072196   -0.176627
   11.900000    2.519943    2.510012    2.624440    0.127568    0.131039   -0.050699
   12.000000    2.541056    2.714070    2.789574    0.094997   -0.067502   -0.037300
   12.100000    2.360826    2.630157    2.623127    0.082076    0.131730    0.117245
   12.200000    2.092995    2.311742    2.275009    0.042784    0.162943   -0.087721
   12.300000    2.481689    2.632511    2.352239   -0.026689    0.121797   -0.173414
   12.400000    2.298198    2.428520    2.186011    0.090708    0.088145   -0.054632
   12.500000    2.056279    2.227207    2.216171   -0.098588    0.218213   -0.026372
   12.600000    2.300822    2.097659    2.089895    0.043839    0.109565   -0.036726
   12.700000    2.214361    2.136144    2.080074    0.030509    0.016010   -0.072941
   12.800000    2.209739    2.085317    2.051405    0.041800   -0.013598    0.012415
   12.900000    2.177539    2.179176    2.176884   -0.047059   -0.042006   -0.029864
   13.000000    2.008656    2.023988    1.959532    0.019177   -0.004822   -0.055484
   13.100000    2.079364    1.875170    1.925635    0.048508   -0.008551    0.020291
   13.200000    2.101704    1.731814    1.828505    0.051953   -0.020879   -0.124192
   13.300000    2.158478    1.968078    1.868291   -0.088560    0.028536   -0.078992
   13.400000    1.917423    1.906080    1.912098    0.058906    0.054879   -0.192679
   13.500000    2.028581    2.101212    2.078239   -0.021471   -0.049414   -0.112195
   13.600000    1.823383    2.020836    2.003748   -0.016011    0.060996    0.022752
   13.700000    1.991893    1.998707    1.938443    0.017241    0.070586    0.010773
   13.800000    2.094782    2.055202    2.124197    0.068305    0.005251   -0.003558
   13.900000    2.153791    2.143427    2.113631    0.033737    0.093202    0.000555
   14.000000    2.109518    2.271613    2.118173    0.049523    0.150207    0.054100
   14.100000    2.402542    2.341002    2.096956    0.043892    0.228079    0.064382
   14.200000    2.138448    2.129996    2.117000    0.067835    0.261900    0.114939
   14.300000    1.970083    1.931076    1.853863   -0.049186    0.118906    0.097764
   14.400000    1.780767    1.870714    1.964738   -0.026851    0.081973    0.105212
   14.500000    1.785628    1.741593    1.861205    0.002470    0.010432    0.019063
   14.600000    1.532569    1.581310    1.715746    0.005135   -0.045203    0.053890
   14.700000    1.790936    1.662526    1.859130    0.010904   -0.057272    0.012848
   14.800000    1.618282    1.501437    1.814783    0.016526   -0.014112   -0.036214
   14.900000    1.633836    1.552828    1.793340    0.047979   -0.108220    0.020719
   15.000000    1.585362    1.562689    1.786353    0.067839   -0.062608    0.016218
   15.100000    1.632438    1.600571    1.769555    0.030813   -0.140898   -0.066937
   15.200000    1.571787    1.566299    1.677092    0.036329   -0.086172   -0.063835
   15.500000    1.733481    1.565876    1.647538    0.042478    0.017759   -0.197088
   16.000000    1.782234    1.741652    1.832976   -0.076891    0.021087   -0.041142
   16.500000    1.779842    1.827675    1.926508    0.036839   -0.043390   -0.026536
   17.000000    1.645444    1.614889    1.761389   -0.020810   -0.096214   -0.058272
   17.500000    1.683155    1.666248    1.725597   -0.017273    0.010289    0.053082
   18.000000    1.732654    1.774582    1.680326   -0.009798   -0.097980    0.079710
   18.500000    1.724255    1.770400    1.804987   -0.125344    0.060467    0.054221
   19.000000    1.745284    1.835397    1.520043   -0.129210    0.002216    0.028572
   19.500000    1.596357    1.528110    1.341349   -0.073512    0.051811    0.041836
   20.000000    1.293401    1.384416    1.317627   -0.029890    0.028006    0.036293
   20.500000    1.213654    1.182550    1.107218    0.036319    0.020689   -0.015773
   21.000000    1.135232    1.056960    1.117155    0.005788    0.015058   -0.024587
   21.500000    1.122197    1.024063    1.013788   -0.017462   -0.026353    0.027868
   22.000000    0.944608    0.969081    0.896864   -0.027568   -0.033884    0.026766
   22.500000    0.869078    0.901221    0.934501   -0.015954   -0.003564   -0.001566
   23.000000    0.803796    0.804168    0.816534   -0.001194   -0.006841    0.026423
   23.500000    0.744795    0.775735    0.820023    0.011027    0.021648   -0.007638
```

Every transition under 30 eV was moved up by the 1.496 eV that brings the gap to HSE06's, with its dipole kept, and ε₁ was found again. That takes the mean static permittivity from 2.91 to 2.69, with principal values from 2.66 to 2.72.

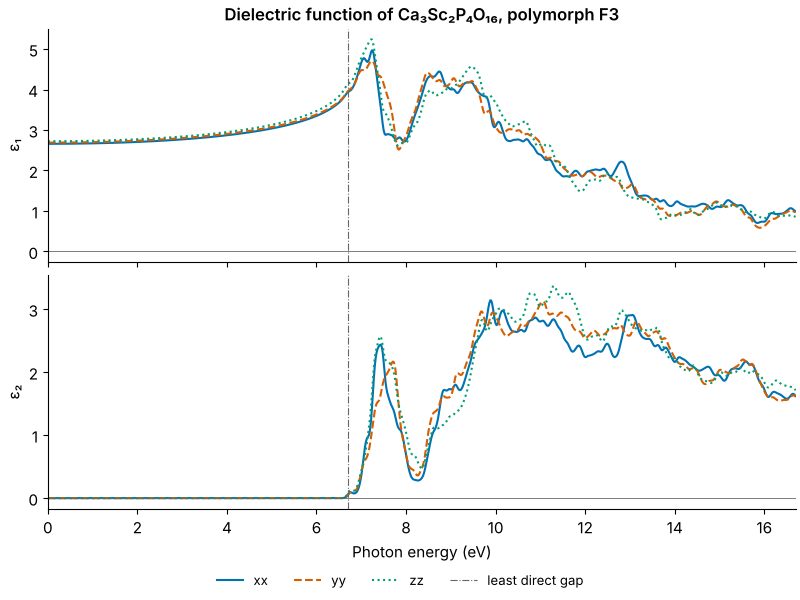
The real (top) and imaginary (bottom) diagonal parts of the dielectric tensor from independent transitions in r²SCAN+rVV10, moved up by 1.50 eV to HSE06's gap, smoothed by 0.05 eV.

The table gives the tensor that results, in the axes above, each value as a mean over 0.02 eV. The complex index is n + ik = √ε, the absorption coefficient is α = 4πk/λ, and the reflectance face on is |(√ε − 1)/(√ε + 1)|². In the table n, k and α are those of the mean of the tensor's diagonal, and R is the mean over its three principal polarisations.

| Energy (eV) | ε₁ xx | ε₁ yy | ε₁ zz | ε₁ xy | ε₁ xz | ε₁ yz | ε₂ xx | ε₂ yy | ε₂ zz | ε₂ xy | ε₂ xz | ε₂ yz | n | k | α (1/µm) | R (%) |
| --- | --- | --- | --- | --- | --- | --- | --- | --- | --- | --- | --- | --- | --- | --- | --- | --- |
| 0.0 | 2.66 | 2.69 | 2.72 | 0.00 | 0.00 | 0.00 | 0.00 | 0.00 | 0.00 | 0.00 | 0.00 | 0.00 | 1.640 | 0.000 | 0.00 | 5.9 |
| 0.5 | 2.66 | 2.69 | 2.72 | 0.00 | 0.00 | 0.00 | 0.00 | 0.00 | 0.00 | 0.00 | 0.00 | 0.00 | 1.641 | 0.000 | 0.00 | 5.9 |
| 1.0 | 2.67 | 2.70 | 2.73 | 0.00 | 0.00 | 0.00 | 0.00 | 0.00 | 0.00 | 0.00 | 0.00 | 0.00 | 1.644 | 0.000 | 0.00 | 5.9 |
| 1.5 | 2.68 | 2.71 | 2.75 | 0.00 | 0.00 | 0.00 | 0.00 | 0.00 | 0.00 | 0.00 | 0.00 | 0.00 | 1.648 | 0.000 | 0.00 | 6.0 |
| 2.0 | 2.70 | 2.74 | 2.77 | 0.00 | 0.00 | 0.00 | 0.00 | 0.00 | 0.00 | 0.00 | 0.00 | 0.00 | 1.654 | 0.000 | 0.00 | 6.1 |
| 2.5 | 2.73 | 2.76 | 2.80 | 0.00 | 0.00 | 0.00 | 0.00 | 0.00 | 0.00 | 0.00 | 0.00 | 0.00 | 1.663 | 0.000 | 0.00 | 6.2 |
| 3.0 | 2.77 | 2.80 | 2.84 | 0.00 | 0.00 | 0.00 | 0.00 | 0.00 | 0.00 | 0.00 | 0.00 | 0.00 | 1.674 | 0.000 | 0.00 | 6.4 |
| 3.5 | 2.81 | 2.85 | 2.89 | 0.00 | 0.00 | 0.00 | 0.00 | 0.00 | 0.00 | 0.00 | 0.00 | 0.00 | 1.688 | 0.000 | 0.00 | 6.5 |
| 4.0 | 2.87 | 2.90 | 2.95 | 0.00 | 0.00 | 0.00 | 0.00 | 0.00 | 0.00 | 0.00 | 0.00 | 0.00 | 1.705 | 0.000 | 0.00 | 6.8 |
| 4.5 | 2.94 | 2.98 | 3.03 | 0.00 | 0.00 | 0.00 | 0.00 | 0.00 | 0.00 | 0.00 | 0.00 | 0.00 | 1.727 | 0.000 | 0.00 | 7.1 |
| 5.0 | 3.04 | 3.07 | 3.13 | 0.00 | 0.01 | -0.01 | 0.00 | 0.00 | 0.00 | 0.00 | 0.00 | 0.00 | 1.755 | 0.000 | 0.00 | 7.5 |
| 5.5 | 3.16 | 3.20 | 3.27 | 0.00 | 0.01 | -0.01 | 0.00 | 0.00 | 0.00 | 0.00 | 0.00 | 0.00 | 1.792 | 0.000 | 0.00 | 8.0 |
| 5.8 | 3.26 | 3.30 | 3.38 | 0.00 | 0.01 | -0.01 | 0.00 | 0.00 | 0.00 | 0.00 | 0.00 | 0.00 | 1.820 | 0.000 | 0.00 | 8.5 |
| 5.9 | 3.30 | 3.34 | 3.42 | 0.00 | 0.01 | -0.01 | 0.00 | 0.00 | 0.00 | 0.00 | 0.00 | 0.00 | 1.832 | 0.000 | 0.00 | 8.6 |
| 6.0 | 3.35 | 3.38 | 3.47 | 0.00 | 0.02 | -0.01 | 0.00 | 0.00 | 0.00 | 0.00 | 0.00 | 0.00 | 1.844 | 0.000 | 0.00 | 8.8 |
| 6.1 | 3.40 | 3.43 | 3.52 | 0.00 | 0.02 | -0.01 | 0.00 | 0.00 | 0.00 | 0.00 | 0.00 | 0.00 | 1.857 | 0.000 | 0.00 | 9.0 |
| 6.2 | 3.45 | 3.48 | 3.58 | 0.00 | 0.02 | -0.01 | 0.00 | 0.00 | 0.00 | 0.00 | 0.00 | 0.00 | 1.872 | 0.000 | 0.00 | 9.2 |
| 6.3 | 3.51 | 3.54 | 3.65 | 0.00 | 0.03 | -0.01 | 0.00 | 0.00 | 0.00 | 0.00 | 0.00 | 0.00 | 1.889 | 0.000 | 0.00 | 9.5 |
| 6.4 | 3.58 | 3.61 | 3.73 | 0.00 | 0.03 | -0.01 | 0.00 | 0.00 | 0.00 | 0.00 | 0.00 | 0.00 | 1.909 | 0.000 | 0.00 | 9.8 |
| 6.5 | 3.67 | 3.70 | 3.83 | 0.00 | 0.04 | -0.01 | 0.00 | 0.00 | 0.00 | 0.00 | 0.00 | 0.00 | 1.932 | 0.000 | 0.00 | 10.1 |
| 6.6 | 3.78 | 3.80 | 3.96 | 0.01 | 0.07 | 0.00 | 0.00 | 0.00 | 0.00 | 0.00 | 0.00 | 0.00 | 1.961 | 0.000 | 0.00 | 10.5 |
| 6.7 | 4.01 | 3.99 | 4.22 | 0.07 | 0.18 | 0.07 | 0.00 | 0.00 | 0.00 | 0.00 | 0.00 | 0.00 | 2.018 | 0.000 | 0.00 | 11.4 |
| 6.8 | 4.01 | 4.04 | 4.21 | -0.04 | 0.01 | -0.08 | 0.07 | 0.15 | 0.12 | 0.06 | 0.06 | 0.06 | 2.021 | 0.028 | 1.90 | 11.4 |
| 6.9 | 4.26 | 4.21 | 4.50 | -0.06 | 0.07 | -0.03 | 0.08 | 0.11 | 0.13 | 0.03 | 0.04 | -0.03 | 2.080 | 0.025 | 1.77 | 12.3 |
| 7.0 | 4.68 | 4.53 | 4.74 | -0.04 | 0.08 | 0.02 | 0.29 | 0.51 | 0.47 | 0.02 | 0.10 | 0.04 | 2.159 | 0.098 | 6.97 | 13.6 |
| 7.1 | 4.91 | 4.46 | 5.01 | -0.07 | -0.20 | -0.08 | 1.15 | 0.64 | 0.69 | -0.03 | -0.06 | 0.15 | 2.198 | 0.188 | 13.53 | 14.3 |
| 7.2 | 4.75 | 4.76 | 4.97 | -0.17 | 0.29 | -0.32 | 1.01 | 0.88 | 1.36 | -0.05 | -0.17 | 0.22 | 2.210 | 0.245 | 17.86 | 14.8 |
| 7.3 | 4.44 | 4.71 | 4.47 | 0.21 | -0.45 | -0.17 | 2.62 | 1.42 | 2.91 | -0.52 | 1.31 | -0.65 | 2.195 | 0.528 | 39.07 | 17.1 |
| 7.4 | 3.48 | 4.14 | 4.15 | 0.31 | -0.30 | -0.45 | 2.63 | 1.44 | 3.04 | -0.19 | -0.09 | 0.09 | 2.062 | 0.575 | 43.14 | 15.3 |
| 7.5 | 2.23 | 4.14 | 3.13 | 0.13 | -0.39 | -0.05 | 1.85 | 1.60 | 1.67 | 0.17 | 0.35 | -0.03 | 1.838 | 0.464 | 35.28 | 11.6 |
| 7.6 | 2.87 | 3.78 | 3.07 | -0.19 | -0.66 | -0.07 | 1.88 | 2.03 | 2.29 | 0.01 | 0.14 | -0.47 | 1.882 | 0.549 | 42.28 | 12.8 |
| 7.7 | 3.05 | 3.40 | 2.97 | -0.19 | -0.15 | -0.09 | 1.48 | 2.18 | 1.97 | -0.40 | -0.08 | -0.43 | 1.844 | 0.508 | 39.66 | 11.6 |
| 7.8 | 2.70 | 2.37 | 2.47 | 0.20 | -0.08 | 0.20 | 1.07 | 1.76 | 1.49 | -0.20 | -0.06 | -0.43 | 1.644 | 0.439 | 34.68 | 8.9 |
| 7.9 | 2.72 | 2.66 | 2.63 | 0.09 | -0.18 | 0.23 | 1.28 | 1.05 | 1.53 | -0.01 | -0.01 | -0.42 | 1.678 | 0.383 | 30.64 | 8.5 |
| 8.0 | 2.71 | 2.77 | 2.69 | 0.14 | -0.12 | 0.28 | 0.82 | 0.78 | 1.33 | 0.21 | -0.06 | -0.26 | 1.677 | 0.291 | 23.59 | 7.6 |
| 8.1 | 2.98 | 3.20 | 2.89 | -0.11 | -0.06 | 0.47 | 0.39 | 0.49 | 0.76 | 0.07 | -0.04 | -0.23 | 1.746 | 0.157 | 12.85 | 7.8 |
| 8.2 | 3.39 | 3.37 | 3.05 | 0.00 | -0.16 | 0.25 | 0.29 | 0.47 | 0.86 | -0.04 | -0.07 | 0.02 | 1.815 | 0.149 | 12.42 | 8.7 |
| 8.3 | 3.73 | 3.98 | 3.32 | -0.04 | -0.07 | 0.48 | 0.25 | 0.34 | 0.57 | -0.06 | -0.11 | -0.01 | 1.920 | 0.101 | 8.47 | 10.0 |
| 8.4 | 4.09 | 4.28 | 3.86 | 0.04 | -0.10 | 0.28 | 0.31 | 0.46 | 0.44 | 0.01 | -0.06 | 0.05 | 2.022 | 0.100 | 8.51 | 11.5 |
| 8.5 | 4.31 | 4.29 | 3.81 | -0.02 | -0.15 | 0.06 | 0.74 | 1.18 | 0.89 | -0.01 | -0.02 | 0.36 | 2.046 | 0.228 | 19.66 | 12.3 |
| 8.6 | 4.28 | 4.19 | 3.88 | 0.02 | -0.07 | 0.07 | 1.30 | 1.72 | 1.49 | 0.11 | 0.01 | 0.39 | 2.062 | 0.365 | 31.80 | 13.3 |
| 8.7 | 4.39 | 3.99 | 3.76 | 0.06 | -0.13 | -0.09 | 1.29 | 1.51 | 1.24 | -0.14 | -0.13 | 0.42 | 2.038 | 0.330 | 29.13 | 12.8 |
| 8.8 | 4.46 | 4.21 | 3.88 | 0.21 | 0.03 | -0.07 | 1.89 | 1.92 | 1.29 | 0.22 | -0.18 | 0.32 | 2.086 | 0.408 | 36.37 | 13.9 |
| 8.9 | 4.01 | 4.08 | 4.01 | 0.03 | 0.04 | -0.23 | 1.65 | 1.69 | 1.26 | 0.04 | -0.15 | 0.03 | 2.042 | 0.376 | 33.91 | 13.1 |
| 9.0 | 3.75 | 4.03 | 3.93 | -0.03 | 0.17 | -0.18 | 1.74 | 1.56 | 1.35 | 0.13 | -0.14 | 0.13 | 2.013 | 0.385 | 35.08 | 12.8 |
| 9.1 | 3.93 | 4.26 | 4.09 | -0.02 | 0.01 | -0.14 | 2.05 | 2.16 | 1.43 | 0.04 | 0.01 | -0.03 | 2.073 | 0.453 | 41.80 | 14.1 |
| 9.2 | 4.03 | 4.02 | 4.23 | -0.03 | 0.08 | -0.20 | 1.73 | 1.97 | 1.40 | -0.05 | -0.07 | 0.00 | 2.064 | 0.412 | 38.38 | 13.7 |
| 9.3 | 4.19 | 4.23 | 4.42 | 0.08 | 0.14 | -0.24 | 1.93 | 2.15 | 1.62 | 0.11 | -0.07 | -0.02 | 2.117 | 0.449 | 42.36 | 14.7 |
| 9.4 | 4.14 | 4.17 | 4.59 | -0.13 | 0.00 | -0.25 | 2.22 | 2.35 | 1.92 | 0.05 | 0.18 | -0.34 | 2.134 | 0.507 | 48.30 | 15.3 |
| 9.5 | 4.25 | 4.35 | 4.65 | -0.11 | -0.12 | -0.04 | 2.48 | 2.64 | 2.31 | -0.14 | -0.08 | -0.33 | 2.177 | 0.569 | 54.74 | 16.4 |
| 9.6 | 3.97 | 4.04 | 4.54 | -0.15 | -0.12 | 0.12 | 2.55 | 2.78 | 2.56 | -0.01 | -0.14 | -0.16 | 2.136 | 0.616 | 59.92 | 16.4 |
| 9.7 | 3.88 | 3.54 | 4.02 | -0.12 | 0.01 | 0.05 | 2.63 | 3.11 | 2.98 | -0.40 | -0.20 | -0.09 | 2.074 | 0.701 | 68.89 | 16.6 |
| 9.8 | 3.94 | 3.42 | 3.81 | 0.16 | 0.12 | 0.05 | 2.72 | 2.56 | 2.53 | -0.29 | -0.09 | -0.25 | 2.033 | 0.640 | 63.60 | 15.4 |
| 9.9 | 3.24 | 3.41 | 3.82 | 0.15 | 0.04 | 0.24 | 3.41 | 3.09 | 2.92 | 0.01 | 0.04 | -0.19 | 2.023 | 0.775 | 77.81 | 17.0 |
| 10.0 | 3.01 | 3.08 | 3.72 | 0.05 | 0.07 | 0.19 | 2.43 | 2.70 | 2.76 | 0.14 | -0.18 | -0.12 | 1.932 | 0.680 | 68.90 | 14.7 |
| 10.1 | 3.32 | 2.97 | 3.48 | -0.01 | 0.15 | 0.27 | 2.94 | 2.68 | 2.98 | -0.18 | -0.19 | 0.06 | 1.949 | 0.736 | 75.32 | 15.6 |
| 10.2 | 2.80 | 2.92 | 3.27 | 0.20 | 0.34 | 0.17 | 3.07 | 2.65 | 3.15 | -0.20 | -0.01 | -0.02 | 1.898 | 0.778 | 80.47 | 15.8 |
| 10.3 | 2.85 | 3.10 | 3.29 | 0.23 | 0.27 | 0.13 | 2.87 | 2.71 | 3.08 | 0.04 | 0.21 | 0.05 | 1.911 | 0.755 | 78.83 | 15.5 |
| 10.4 | 2.94 | 3.16 | 3.20 | 0.16 | 0.22 | -0.01 | 2.79 | 2.82 | 2.95 | 0.04 | 0.23 | 0.18 | 1.912 | 0.746 | 78.61 | 15.3 |
| 10.5 | 2.88 | 3.06 | 3.20 | 0.31 | -0.05 | -0.09 | 2.72 | 2.67 | 3.00 | 0.12 | 0.25 | 0.14 | 1.895 | 0.738 | 78.49 | 15.1 |
| 10.6 | 2.70 | 2.82 | 3.18 | 0.33 | -0.10 | -0.05 | 2.81 | 2.96 | 2.93 | 0.22 | 0.29 | -0.06 | 1.871 | 0.774 | 83.15 | 15.4 |
| 10.7 | 2.99 | 3.05 | 3.37 | 0.18 | -0.05 | 0.02 | 2.76 | 2.82 | 3.24 | 0.44 | 0.06 | -0.13 | 1.929 | 0.763 | 82.73 | 15.7 |
| 10.8 | 2.65 | 2.82 | 2.80 | -0.03 | 0.01 | -0.02 | 2.77 | 2.77 | 3.22 | 0.31 | 0.16 | 0.11 | 1.841 | 0.793 | 86.85 | 15.4 |
| 10.9 | 2.51 | 2.71 | 2.56 | -0.10 | -0.03 | -0.03 | 3.02 | 2.99 | 3.33 | 0.27 | 0.19 | -0.15 | 1.822 | 0.854 | 94.39 | 16.2 |
| 11.0 | 2.46 | 2.64 | 2.67 | -0.16 | -0.20 | 0.14 | 2.83 | 3.21 | 3.03 | 0.30 | 0.05 | -0.03 | 1.812 | 0.834 | 92.94 | 15.8 |
| 11.1 | 2.21 | 2.42 | 2.62 | -0.28 | -0.10 | 0.19 | 2.84 | 3.21 | 3.25 | 0.08 | 0.02 | 0.06 | 1.781 | 0.869 | 97.82 | 16.1 |
| 11.2 | 2.38 | 2.47 | 2.76 | -0.04 | -0.04 | 0.08 | 2.68 | 2.81 | 3.09 | 0.11 | 0.05 | 0.08 | 1.783 | 0.802 | 90.99 | 15.0 |
| 11.3 | 2.19 | 2.30 | 2.47 | -0.20 | -0.13 | 0.06 | 2.91 | 2.98 | 3.43 | 0.14 | 0.11 | -0.06 | 1.760 | 0.883 | 101.08 | 16.2 |
| 11.4 | 1.96 | 2.27 | 2.17 | -0.22 | -0.15 | 0.20 | 2.65 | 2.90 | 3.26 | 0.04 | -0.09 | -0.14 | 1.698 | 0.865 | 99.96 | 15.5 |
| 11.5 | 1.76 | 2.06 | 2.17 | -0.25 | -0.13 | 0.12 | 2.57 | 2.95 | 3.19 | -0.12 | 0.02 | 0.12 | 1.662 | 0.874 | 101.82 | 15.3 |
| 11.6 | 1.91 | 2.06 | 2.12 | -0.11 | -0.14 | 0.11 | 2.54 | 2.96 | 3.33 | -0.18 | -0.05 | -0.02 | 1.675 | 0.879 | 103.32 | 15.4 |
| 11.7 | 1.90 | 1.85 | 1.72 | -0.07 | -0.14 | 0.20 | 2.27 | 2.75 | 3.11 | -0.10 | -0.11 | 0.02 | 1.595 | 0.849 | 100.73 | 14.4 |
| 11.8 | 2.07 | 1.93 | 1.65 | -0.07 | -0.05 | 0.20 | 2.33 | 2.63 | 3.06 | -0.17 | -0.19 | 0.15 | 1.605 | 0.832 | 99.56 | 14.2 |
| 11.9 | 1.84 | 1.87 | 1.53 | -0.06 | 0.03 | 0.10 | 2.40 | 2.61 | 2.73 | -0.20 | -0.17 | 0.20 | 1.560 | 0.828 | 99.84 | 13.8 |
| 12.0 | 1.98 | 1.99 | 1.62 | 0.07 | 0.10 | 0.00 | 2.04 | 2.36 | 2.36 | -0.13 | -0.02 | 0.14 | 1.547 | 0.728 | 88.58 | 11.9 |
| 12.1 | 1.99 | 2.01 | 1.83 | 0.11 | 0.09 | 0.09 | 2.16 | 2.46 | 2.45 | -0.09 | 0.06 | 0.15 | 1.580 | 0.745 | 91.33 | 12.4 |
| 12.2 | 2.01 | 1.85 | 1.72 | 0.07 | 0.08 | 0.01 | 2.30 | 2.70 | 2.50 | 0.02 | 0.09 | 0.10 | 1.577 | 0.793 | 98.00 | 13.2 |
| 12.3 | 2.00 | 1.76 | 1.68 | 0.02 | -0.11 | 0.07 | 2.38 | 2.56 | 2.65 | -0.13 | 0.08 | 0.13 | 1.569 | 0.806 | 100.53 | 13.5 |
| 12.4 | 2.13 | 1.87 | 1.90 | 0.05 | -0.04 | -0.06 | 2.34 | 2.64 | 2.45 | -0.07 | 0.03 | 0.13 | 1.602 | 0.773 | 97.13 | 13.1 |
| 12.5 | 1.95 | 1.95 | 1.93 | 0.18 | -0.12 | 0.01 | 2.54 | 2.67 | 2.65 | -0.15 | 0.07 | 0.11 | 1.613 | 0.812 | 102.93 | 13.9 |
| 12.6 | 1.81 | 1.78 | 1.74 | 0.16 | -0.11 | -0.04 | 2.22 | 2.59 | 2.64 | 0.02 | 0.02 | -0.06 | 1.554 | 0.798 | 101.96 | 13.2 |
| 12.7 | 2.02 | 1.60 | 1.81 | 0.11 | -0.09 | 0.07 | 2.28 | 2.64 | 2.78 | 0.05 | 0.01 | 0.04 | 1.573 | 0.816 | 105.01 | 13.7 |
| 12.8 | 2.26 | 1.62 | 1.68 | 0.05 | -0.08 | 0.10 | 2.62 | 2.97 | 3.24 | -0.01 | 0.01 | -0.09 | 1.633 | 0.901 | 116.88 | 15.8 |
| 12.9 | 2.25 | 1.64 | 1.56 | 0.15 | -0.10 | 0.10 | 2.92 | 2.60 | 2.99 | -0.03 | -0.07 | 0.17 | 1.610 | 0.880 | 115.05 | 15.2 |
| 13.0 | 1.83 | 1.60 | 1.34 | 0.19 | -0.11 | -0.05 | 2.81 | 2.47 | 2.72 | 0.01 | -0.07 | 0.11 | 1.532 | 0.870 | 114.62 | 14.6 |
| 13.1 | 1.51 | 1.67 | 1.28 | 0.16 | -0.04 | 0.04 | 3.00 | 2.81 | 2.72 | 0.30 | -0.11 | -0.05 | 1.532 | 0.928 | 123.18 | 15.7 |
| 13.2 | 1.39 | 1.39 | 1.32 | 0.02 | -0.11 | 0.06 | 2.65 | 2.75 | 2.68 | 0.16 | -0.07 | 0.12 | 1.481 | 0.909 | 121.55 | 15.1 |
| 13.3 | 1.42 | 1.42 | 1.39 | -0.06 | 0.04 | -0.03 | 2.53 | 2.58 | 2.64 | 0.20 | -0.16 | 0.08 | 1.475 | 0.876 | 118.08 | 14.4 |
| 13.4 | 1.42 | 1.29 | 1.20 | -0.04 | -0.03 | -0.05 | 2.50 | 2.50 | 2.62 | 0.12 | -0.09 | 0.11 | 1.441 | 0.881 | 119.67 | 14.4 |
| 13.5 | 1.22 | 1.26 | 1.14 | -0.02 | 0.20 | 0.11 | 2.52 | 2.68 | 2.77 | 0.10 | -0.02 | -0.03 | 1.436 | 0.924 | 126.49 | 15.4 |
| 13.6 | 1.43 | 1.19 | 1.17 | -0.12 | -0.01 | 0.05 | 2.42 | 2.68 | 2.69 | 0.07 | 0.13 | 0.13 | 1.440 | 0.900 | 124.12 | 14.9 |
| 13.7 | 1.18 | 1.01 | 0.66 | -0.04 | -0.17 | -0.13 | 2.13 | 2.32 | 2.28 | 0.04 | -0.09 | 0.14 | 1.301 | 0.862 | 119.71 | 14.0 |
| 13.8 | 1.17 | 0.86 | 0.75 | -0.04 | 0.07 | -0.05 | 2.46 | 2.59 | 2.32 | 0.00 | -0.15 | 0.11 | 1.333 | 0.921 | 128.85 | 15.3 |
| 13.9 | 1.12 | 0.85 | 0.90 | -0.10 | 0.02 | 0.02 | 2.28 | 2.38 | 2.18 | 0.08 | -0.06 | 0.09 | 1.309 | 0.871 | 122.77 | 14.1 |
| 14.0 | 1.12 | 0.78 | 0.80 | -0.05 | 0.01 | -0.05 | 2.05 | 2.21 | 2.19 | -0.09 | -0.02 | 0.22 | 1.271 | 0.845 | 119.92 | 13.5 |
| 14.1 | 1.08 | 0.87 | 0.77 | -0.01 | 0.01 | -0.17 | 2.27 | 2.07 | 2.07 | 0.02 | -0.03 | 0.11 | 1.271 | 0.841 | 120.19 | 13.4 |
| 14.2 | 1.18 | 0.95 | 0.96 | 0.04 | 0.00 | -0.10 | 2.23 | 2.14 | 2.08 | 0.05 | -0.07 | 0.01 | 1.307 | 0.822 | 118.34 | 12.9 |
| 14.3 | 1.09 | 0.96 | 1.00 | -0.03 | -0.06 | -0.12 | 2.19 | 2.07 | 2.03 | 0.05 | -0.01 | -0.01 | 1.293 | 0.811 | 117.55 | 12.6 |
| 14.4 | 1.14 | 1.02 | 1.08 | -0.05 | 0.00 | -0.04 | 2.17 | 2.15 | 2.20 | -0.05 | -0.03 | -0.04 | 1.324 | 0.821 | 119.88 | 12.8 |
| 14.5 | 1.12 | 0.92 | 0.85 | 0.03 | 0.00 | -0.07 | 2.03 | 2.05 | 1.98 | 0.03 | -0.06 | -0.02 | 1.266 | 0.798 | 117.25 | 12.3 |
| 14.6 | 1.19 | 0.93 | 0.99 | -0.07 | 0.00 | -0.01 | 2.07 | 1.86 | 1.91 | 0.03 | 0.02 | -0.02 | 1.274 | 0.764 | 113.03 | 11.5 |
| 14.7 | 1.15 | 1.09 | 1.05 | -0.05 | -0.08 | 0.06 | 2.08 | 1.76 | 1.85 | 0.05 | -0.12 | -0.02 | 1.282 | 0.739 | 110.17 | 10.9 |
| 14.8 | 1.03 | 1.11 | 1.08 | 0.03 | 0.04 | -0.01 | 2.12 | 1.93 | 1.84 | -0.07 | -0.09 | 0.04 | 1.287 | 0.763 | 114.45 | 11.4 |
| 14.9 | 1.11 | 1.24 | 1.21 | 0.00 | 0.08 | -0.04 | 1.92 | 1.91 | 1.91 | 0.05 | -0.18 | 0.05 | 1.312 | 0.729 | 110.10 | 10.7 |
| 15.0 | 1.09 | 1.18 | 1.19 | -0.01 | 0.11 | 0.02 | 2.01 | 2.11 | 2.08 | -0.02 | -0.11 | -0.04 | 1.326 | 0.780 | 118.55 | 11.9 |
| 15.1 | 1.15 | 1.14 | 1.11 | -0.02 | 0.11 | 0.01 | 1.81 | 2.03 | 1.99 | -0.03 | 0.03 | 0.06 | 1.301 | 0.747 | 114.37 | 11.1 |
| 15.2 | 1.33 | 1.10 | 1.16 | 0.00 | 0.12 | 0.01 | 1.99 | 1.98 | 1.94 | 0.01 | 0.02 | 0.06 | 1.323 | 0.744 | 114.64 | 11.1 |
| 15.3 | 1.18 | 1.19 | 1.04 | 0.01 | 0.02 | 0.11 | 2.07 | 2.05 | 2.06 | 0.06 | 0.00 | 0.01 | 1.321 | 0.780 | 120.98 | 11.9 |
| 15.4 | 1.07 | 1.06 | 1.10 | 0.00 | 0.02 | 0.07 | 2.11 | 2.11 | 2.08 | 0.03 | -0.01 | 0.10 | 1.310 | 0.802 | 125.11 | 12.4 |
| 15.5 | 1.14 | 1.02 | 0.95 | -0.01 | 0.09 | 0.05 | 2.13 | 2.29 | 2.12 | 0.05 | 0.06 | 0.16 | 1.313 | 0.830 | 130.43 | 13.1 |
| 15.6 | 0.93 | 0.84 | 0.94 | 0.00 | 0.09 | 0.00 | 2.36 | 2.30 | 2.06 | 0.05 | 0.06 | 0.21 | 1.287 | 0.869 | 137.35 | 14.0 |
| 15.7 | 0.98 | 0.97 | 1.06 | -0.03 | 0.08 | -0.06 | 2.14 | 2.17 | 2.11 | 0.08 | 0.12 | 0.27 | 1.298 | 0.824 | 131.19 | 12.9 |
| 15.8 | 0.73 | 0.66 | 0.95 | -0.09 | -0.07 | -0.18 | 2.00 | 1.97 | 1.90 | -0.05 | 0.10 | 0.12 | 1.202 | 0.814 | 130.36 | 12.9 |
| 15.9 | 0.75 | 0.56 | 0.87 | 0.03 | -0.01 | -0.18 | 1.78 | 1.85 | 1.95 | -0.03 | 0.11 | 0.08 | 1.168 | 0.797 | 128.41 | 12.5 |
| 16.0 | 0.70 | 0.62 | 0.78 | 0.04 | -0.07 | -0.19 | 1.77 | 1.72 | 1.84 | 0.00 | 0.02 | 0.01 | 1.141 | 0.777 | 126.02 | 12.2 |
| 16.1 | 0.93 | 0.75 | 0.95 | -0.03 | -0.04 | -0.17 | 1.55 | 1.58 | 1.73 | 0.00 | 0.06 | -0.05 | 1.167 | 0.695 | 113.49 | 10.0 |
| 16.2 | 0.92 | 0.78 | 0.98 | -0.01 | -0.13 | -0.09 | 1.76 | 1.64 | 1.85 | 0.00 | 0.01 | -0.06 | 1.195 | 0.732 | 120.23 | 10.8 |
| 16.3 | 0.95 | 0.87 | 0.93 | 0.07 | -0.11 | -0.10 | 1.64 | 1.52 | 1.85 | 0.02 | -0.04 | -0.02 | 1.188 | 0.702 | 115.99 | 10.0 |
| 16.4 | 0.93 | 0.95 | 0.93 | 0.00 | -0.05 | -0.11 | 1.64 | 1.56 | 1.80 | 0.04 | 0.02 | -0.11 | 1.193 | 0.699 | 116.17 | 9.9 |
| 16.5 | 0.99 | 0.96 | 0.87 | 0.02 | -0.16 | -0.08 | 1.57 | 1.55 | 1.77 | 0.06 | 0.01 | -0.06 | 1.188 | 0.687 | 114.83 | 9.7 |
| 16.6 | 1.12 | 1.05 | 0.90 | 0.00 | -0.08 | -0.06 | 1.65 | 1.61 | 1.77 | 0.03 | -0.06 | -0.15 | 1.223 | 0.686 | 115.41 | 9.6 |
| 16.7 | 0.98 | 0.96 | 0.86 | 0.02 | -0.12 | 0.05 | 1.57 | 1.58 | 1.68 | 0.04 | -0.07 | -0.09 | 1.182 | 0.682 | 115.36 | 9.5 |
| 17.0 | 1.04 | 1.02 | 0.96 | -0.04 | 0.00 | 0.01 | 1.75 | 1.58 | 1.67 | 0.04 | -0.19 | 0.02 | 1.214 | 0.685 | 117.96 | 9.6 |
| 17.5 | 1.06 | 1.08 | 1.05 | -0.03 | 0.10 | -0.12 | 1.80 | 1.76 | 1.86 | -0.08 | -0.04 | 0.02 | 1.257 | 0.719 | 127.52 | 10.4 |
| 18.0 | 0.89 | 0.86 | 0.82 | -0.06 | 0.05 | -0.02 | 1.78 | 1.83 | 1.91 | 0.03 | -0.02 | -0.05 | 1.201 | 0.766 | 139.72 | 11.6 |
| 18.5 | 0.74 | 0.77 | 0.65 | -0.06 | 0.13 | 0.04 | 1.64 | 1.61 | 1.75 | -0.02 | -0.06 | -0.09 | 1.125 | 0.741 | 138.86 | 11.2 |
| 19.0 | 0.89 | 0.85 | 0.64 | -0.13 | 0.02 | -0.01 | 1.68 | 1.66 | 1.72 | -0.03 | 0.05 | 0.02 | 1.152 | 0.732 | 141.05 | 10.9 |
| 19.5 | 0.65 | 0.81 | 0.45 | 0.02 | 0.16 | 0.08 | 1.74 | 1.79 | 1.69 | 0.00 | 0.09 | -0.08 | 1.116 | 0.780 | 154.14 | 12.4 |
| 20.0 | 0.58 | 0.50 | 0.41 | -0.03 | 0.01 | 0.02 | 1.73 | 1.77 | 1.79 | -0.12 | 0.05 | 0.06 | 1.078 | 0.816 | 165.41 | 13.5 |
| 20.5 | 0.43 | 0.35 | 0.20 | 0.04 | 0.08 | 0.01 | 1.74 | 1.82 | 1.50 | -0.12 | 0.03 | 0.00 | 1.012 | 0.834 | 173.32 | 14.8 |
| 21.0 | 0.29 | 0.31 | 0.21 | 0.05 | -0.01 | 0.02 | 1.60 | 1.53 | 1.34 | -0.07 | 0.04 | 0.05 | 0.944 | 0.789 | 167.98 | 14.3 |
| 21.5 | 0.25 | 0.11 | 0.28 | 0.07 | 0.03 | 0.02 | 1.29 | 1.37 | 1.32 | -0.03 | 0.04 | 0.03 | 0.883 | 0.753 | 164.11 | 14.2 |
| 22.0 | 0.32 | 0.20 | 0.23 | 0.05 | -0.01 | -0.08 | 1.21 | 1.18 | 1.10 | 0.04 | -0.02 | 0.02 | 0.849 | 0.686 | 153.05 | 12.8 |
| 22.5 | 0.25 | 0.19 | 0.27 | -0.01 | 0.03 | -0.03 | 1.13 | 1.05 | 1.11 | 0.01 | -0.02 | 0.01 | 0.823 | 0.664 | 151.52 | 12.6 |
| 23.0 | 0.25 | 0.31 | 0.26 | 0.00 | 0.06 | -0.05 | 1.12 | 1.01 | 1.00 | -0.01 | 0.03 | -0.03 | 0.822 | 0.635 | 148.01 | 11.7 |
| 23.5 | 0.21 | 0.28 | 0.38 | 0.04 | -0.02 | -0.05 | 0.95 | 0.98 | 0.91 | -0.03 | 0.03 | -0.04 | 0.799 | 0.590 | 140.48 | 10.9 |
| 24.0 | 0.28 | 0.31 | 0.32 | 0.01 | 0.02 | -0.04 | 0.86 | 0.90 | 0.93 | -0.02 | 0.00 | -0.01 | 0.791 | 0.567 | 137.88 | 10.4 |
| 24.5 | 0.37 | 0.32 | 0.36 | 0.03 | -0.01 | 0.01 | 0.80 | 0.80 | 0.81 | 0.00 | 0.03 | 0.00 | 0.783 | 0.514 | 127.73 | 9.1 |
| 25.0 | 0.38 | 0.32 | 0.37 | 0.02 | -0.02 | -0.05 | 0.74 | 0.78 | 0.82 | 0.01 | -0.01 | 0.02 | 0.780 | 0.501 | 127.01 | 8.8 |

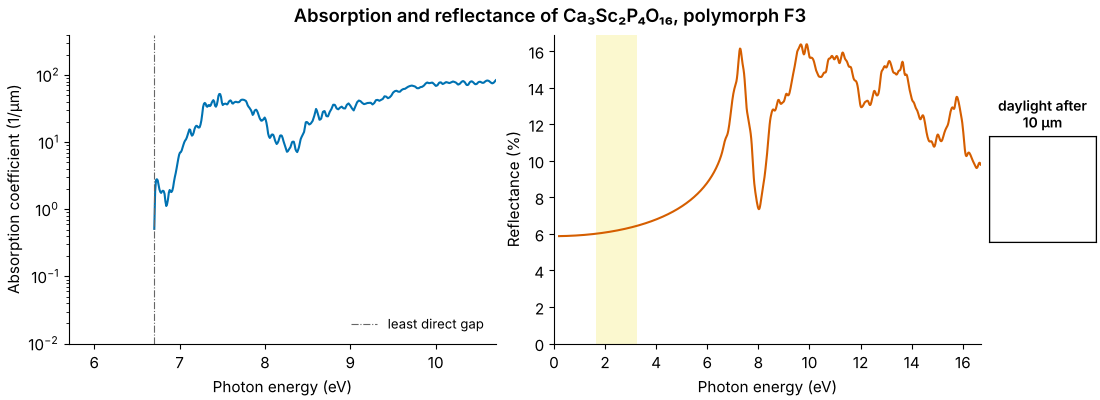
The absorption coefficient of the mean permittivity (left), and the reflectance face on as a mean over polarisations, smoothed by 0.05 eV (middle), moved up by 1.50 eV to HSE06's gap. Yellow marks the visible range. The square is the colour of daylight after 10 µm of the crystal, with no loss to reflection.

Daylight that has passed 10 µm of the crystal has the CIELAB coordinates L* 100, a* 0, b* 0, which is colourless. With no shift it has L* 100, a* 0, b* 0, which is colourless. Daylight and the eye are the CIE's standards, D65 and the observer of 1931.

These are the most prominent peaks of the mean ε₂ between bands below 17 eV, after smoothing by 0.1 eV. The shares are those of the transitions within 0.25 eV of each, by the shells on which they start and end.

| Energy (eV) | ε₂ | Largest shares |
| --- | --- | --- |
| 7.46 | 2.09 | O p → Sc d 87% |
| 11.28 | 3.00 | O p → Ca d 52%, O p → Sc d 24% and O p → O p 9% |
| 13.00 | 2.77 | O p → Ca d 41% and O p → O p 22% |

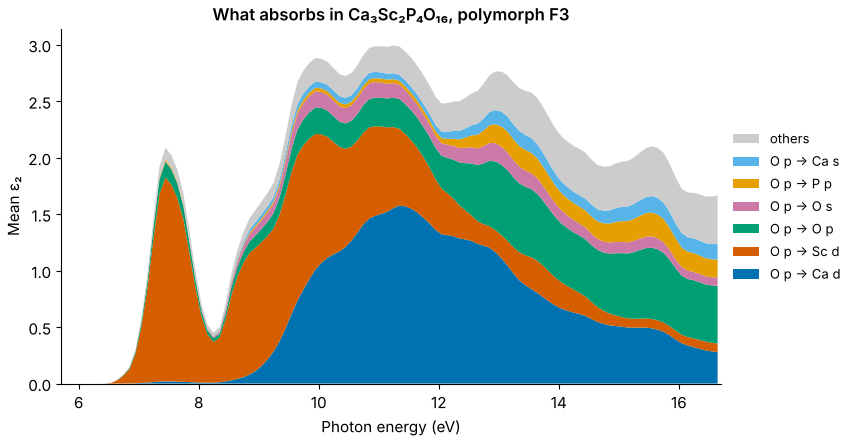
The mean ε₂, moved up by 1.50 eV to HSE06's gap, smoothed by 0.1 eV and split by the shells on which its transitions start and end. The shares are those at the coarser mesh's points, by the states' weights in the atoms' spheres.

#### Energy loss and films

A fast electron loses energy in proportion to −Im(1/ε), which peaks at a plasmon, where ε₁ passes through zero. A peak at which ε₁ stays far from zero comes from transitions between bands, and the main plasmon can lie above the range shown. Local fields, which are left out, move such peaks, and transitions above 30 eV count here only by their static part. The curve is highest near the end of its range, and isn't reliable there, since local fields can damp such a rise strongly and the calculated bands are running out.

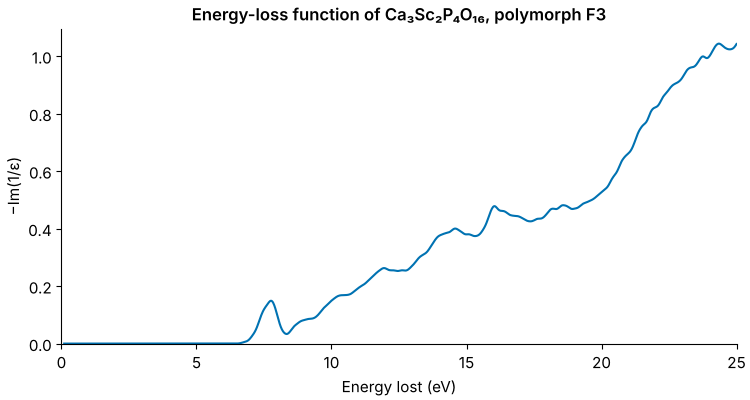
The loss function of the mean permittivity, as fast electrons would see it at small angles, moved up by 1.50 eV to HSE06's gap, smoothed by 0.1 eV.

| Peak (eV) | −Im(1/ε) | ε₁ there | ε₂ there |
| --- | --- | --- | --- |
| 7.76 | 0.15 | 2.70 | 1.87 |

A free-standing film of thickness d passes the share |(1 − r²) e^(iδ) / (1 − r² e^(2iδ))|² of the light, with r = (√ε − 1)/(√ε + 1) and δ = 2π √ε d/λ. The table gives it in %, for the mean permittivity.

| Wavelength (nm) | 50 nm | 200 nm | 1000 nm |
| --- | --- | --- | --- |
| 193 | 100.0 | 99.5 | 89.1 |
| 248 | 81.9 | 91.7 | 93.2 |
| 355 | 77.0 | 97.3 | 76.9 |
| 405 | 78.7 | 81.5 | 85.7 |
| 486 | 82.1 | 80.8 | 94.3 |
| 589 | 85.8 | 96.1 | 80.8 |
| 656 | 87.8 | 100.0 | 99.6 |
| 1064 | 94.5 | 81.1 | 97.9 |
| 1550 | 97.2 | 79.9 | 96.6 |
| 2500 | 98.9 | 87.5 | 84.5 |

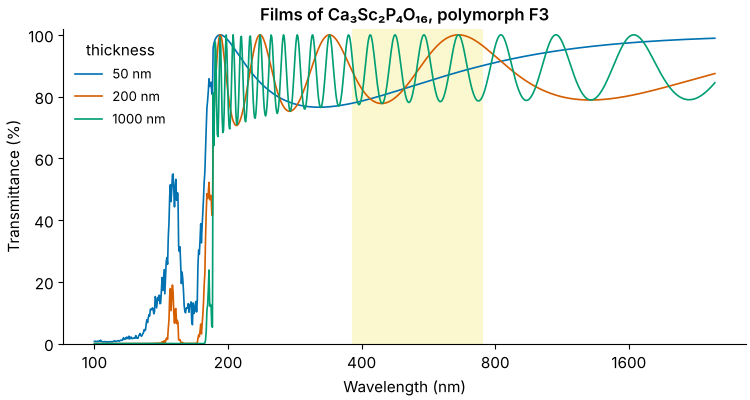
The transmittance of free-standing films of fine grains, with their interference fringes, moved up by 1.50 eV to HSE06's gap. Yellow marks the visible range.

#### Refractive index

Under the gap the principal indices are the roots of the tensor's eigenvalues, and the birefringence is the greatest less the least. The lattice's part, which lowers the index in the infrared, is left out.

| Wavelength (nm) | Least | Middle | Greatest | Mean | Birefringence |
| --- | --- | --- | --- | --- | --- |
| 193 | 1.896 | 1.905 | 1.940 | 1.914 | 0.044 |
| 248 | 1.742 | 1.753 | 1.769 | 1.755 | 0.026 |
| 355 | 1.677 | 1.687 | 1.699 | 1.687 | 0.022 |
| 405 | 1.665 | 1.675 | 1.686 | 1.675 | 0.021 |
| 486 | 1.654 | 1.663 | 1.674 | 1.664 | 0.021 |
| 589 | 1.646 | 1.655 | 1.666 | 1.656 | 0.020 |
| 656 | 1.643 | 1.652 | 1.663 | 1.653 | 0.020 |
| 1064 | 1.635 | 1.644 | 1.655 | 1.645 | 0.020 |
| 1550 | 1.633 | 1.642 | 1.652 | 1.642 | 0.019 |
| 2500 | 1.631 | 1.641 | 1.651 | 1.641 | 0.019 |
| 5000 | 1.631 | 1.640 | 1.650 | 1.640 | 0.019 |

The Abbe number is (n₅₈₉ − 1)/(n₄₈₆ − n₆₅₆) = 0.6560/0.01112 = 59. Infrared phonons and excitons, which are missing, would both lower it.

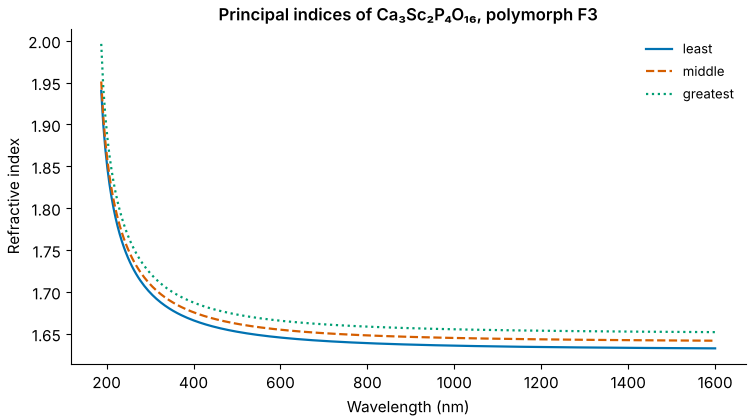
The three principal refractive indices where the crystal doesn't absorb by direct transitions, moved up by 1.50 eV to HSE06's gap. The lattice's part is left out.

Up to 5.03 eV the mean permittivity fits Sellmeier's form n² = 1.7109 + 0.9792 λ²/(λ² − 0.01746), with λ in µm, and misses by 2.8e-04 as a root mean square. From it come the group index, n − λ dn/dλ, and the dispersion of the group velocity, λ³/(2πc²) d²n/dλ². The lattice's part, which turns the dispersion negative in the infrared, is left out.

| Wavelength (nm) | Index | Group index | Dispersion (fs²/mm) |
| --- | --- | --- | --- |
| 248 | 1.754 | 2.063 | 598 |
| 355 | 1.687 | 1.796 | 244 |
| 405 | 1.675 | 1.753 | 192 |
| 486 | 1.664 | 1.715 | 144 |
| 589 | 1.656 | 1.689 | 110 |
| 656 | 1.653 | 1.679 | 96 |
| 1064 | 1.645 | 1.654 | 55 |
| 1550 | 1.642 | 1.647 | 37 |
| 2500 | 1.641 | 1.643 | 22 |

#### Excitons

The gap is indirect, so this is the exciton between the two band edges, and not the one that light makes directly. The band structure's run gave the edges' curvatures along x, y and z, as inverse masses in units of the free electron's: 0.462, 0.378, 0.273 for holes and 0.283, 0.157, 0.115 for electrons. Their means are 0.371 and 0.185, so the reduced mass is μ = 1/(0.371 + 0.185) = 1.799. With the electronic permittivity ε = 2.69, the hydrogen model binds an exciton by 13.606 eV × μ/ε² = 3382 meV, at a radius of 0.529 Å × ε/μ = 0.8 Å. That radius is under 8 Å, the least at which the model is trusted here, so the number only says that the exciton is tightly bound.

#### Error bars

Each value was found again from the coarser mesh's spectrum, and with the gap raised by its own error bar. Its error bar is the root of the sum of the two changes' squares. That covers the sampling of the Brillouin zone alone. The last column has each value with r²SCAN+rVV10's own gap, and so shows how much it hangs on the functional. Neither covers excitons, local fields or the lattice's motion.

|  | Finer mesh | Coarser mesh | Gap raised by its error bar | ± | With no shift |
| --- | --- | --- | --- | --- | --- |
| Mean electronic permittivity after the shift | 2.690 | 2.690 | 2.690 | 0.000 | 2.912 |
| Least principal permittivity | 2.659 | 2.659 | 2.659 | 0.000 | 2.875 |
| Greatest principal permittivity | 2.722 | 2.722 | 2.722 | 0.000 | 2.950 |
| Mean index at 589 nm | 1.6560 | 1.6559 | 1.6559 | 0.0001 | 1.7317 |
| Birefringence at 589 nm without local fields | 0.0201 | 0.0200 | 0.0201 | 0.0001 | 0.0236 |
| Abbe number | 59.0 | 59.0 | 59.0 | 0.0 | 39.9 |
| Energy at which absorption first reaches 1 per µm (eV) | 6.707 | 6.710 | 6.708 | 0.002 | 5.210 |
| Absorption 0.5 eV above the least direct gap (1/µm) | 17.57 | 17.10 | 17.56 | 0.47 | 13.74 |
| Absorption 1 eV above the least direct gap (1/µm) | 40.25 | 40.41 | 40.29 | 0.17 | 32.17 |
| Reflectance at 589 nm (%) | 6.10 | 6.10 | 6.10 | 0.00 | 7.17 |

The error bar of HSE06's gaps is the 0.0021 eV between its two meshes, and covers the mesh alone.

#### Limits

The least gap is 0.08 eV under the least direct one, and absorption between the two, which needs a phonon, is left out.

The shift rests on HSE06. Another hybrid can give another gap, which the error bars don't cover.

The exciton's radius is too small for the hydrogen model, so its binding is only a rough size.

Local fields differ between the axes, so they can change the birefringence by far more than its error bar here. A self-consistent response to a field includes them, and this spectrum doesn't.



Further known sources of error: the limited number of empty bands.

## Carrier masses of Ca3Sc2P4O16 (F3)

The bands are VASP's, in r²SCAN, with a Hubbard U where the polymorph has one.

The values are those of state F3-1, which stands for the polymorph.

### The bands

The cell, in Å, is the one relaxed in r²SCAN+rVV10, with 25 atoms. Tensors below are in its Cartesian frame, directions in square brackets are the nearest short multiples of its vectors, within 8°, and k-points are fractions of its reciprocal vectors.

```
    4.8735     0.0119    -0.0055
   -1.8655     8.4388     0.0189
   -0.8322    -4.1866     7.6402
```

The density was found in r²SCAN without spin–orbit coupling, in VASP, with plane waves to 500 eV on a 6×4×4 mesh. rVV10, which serves the forces, is left out.

VASP printed these iterations, with the energy, its change and the residuals:

```
       N       E                     dE             d eps       ncg     rms          rms(c)
DAV:   1    -0.274143827771E+03   -0.27414E+03   -0.60744E+00 19192   0.170E+01    0.299E+00
DAV:   2    -0.274037958484E+03    0.10587E+00   -0.56080E-01 19096   0.728E+00    0.181E+00
DAV:   3    -0.274033191448E+03    0.47670E-02   -0.18527E-01 20528   0.231E+00    0.127E+00
DAV:   4    -0.274036104283E+03   -0.29128E-02   -0.57454E-02 20240   0.165E+00    0.629E-01
DAV:   5    -0.274032072956E+03    0.40313E-02   -0.88707E-03 19712   0.730E-01    0.197E-01
DAV:   6    -0.274032187262E+03   -0.11431E-03   -0.52506E-03 20408   0.406E-01    0.990E-02
DAV:   7    -0.274032325299E+03   -0.13804E-03   -0.14889E-04 11080   0.107E-01    0.851E-02
DAV:   8    -0.274032286064E+03    0.39235E-04   -0.50270E-05  9776   0.853E-02    0.498E-02
DAV:   9    -0.274032249020E+03    0.37044E-04   -0.18772E-04 12680   0.915E-02    0.143E-02
DAV:  10    -0.274032226141E+03    0.22878E-04   -0.31661E-05  9776   0.795E-02    0.113E-02
DAV:  11    -0.274032228836E+03   -0.26947E-05   -0.13619E-05  9752   0.476E-02
   1 F= -.27403223E+03 E0= -.27403223E+03  d E =-.653669E-36
```

Transport needs the bands' slopes within a few kT of each edge, which a uniform mesh smooths over where a valley is narrow. So the levels were found on a 10×6×6 mesh. No band bends sharply enough near an edge to need a finer spacing there. The mesh has 184 distinct k-points. 12 valence and 7 conduction bands come within 1.2 eV of the edges, and BoltzTraP2 fitted each by a Fourier series that reaches 86 Å in real space. The density, the levels and the fit took 1951 s on 16 CPUs (Intel Xeon @ 2.80GHz).

These are the levels in eV that VASP returned at the 160 k-points that come nearest to either edge, with the nearest first. V1 is the highest valence level and C1 the lowest conduction level.

| k | V3 | V2 | V1 | C1 | C2 | C3 |
| --- | --- | --- | --- | --- | --- | --- |
| (0.5, 0, 0.5) | 2.7233 | 2.8789 | 2.9894 | 8.2045 | 8.5016 | 8.5587 |
| (0, 0.5, 0) | 2.8856 | 2.9430 | 3.0710 | 8.3226 | 8.5123 | 8.6014 |
| (0.5, 0.167, 0.333) | 2.7050 | 2.8679 | 2.9973 | 8.2116 | 8.4941 | 8.5504 |
| (0.5, 0, 0.333) | 2.7191 | 2.8739 | 3.0003 | 8.2121 | 8.4909 | 8.5562 |
| (0.5, 0.167, 0.5) | 2.7163 | 2.8652 | 3.0045 | 8.2180 | 8.4890 | 8.5433 |
| (0.5, 0.167, 0.167) | 2.7029 | 2.8674 | 3.0051 | 8.2202 | 8.4822 | 8.5553 |
| (0, 0.5, 0.167) | 2.8777 | 2.9533 | 3.0528 | 8.3271 | 8.5152 | 8.6080 |
| (0.4, 0, 0.5) | 2.7107 | 2.8592 | 2.9947 | 8.2237 | 8.5029 | 8.5630 |
| (0.5, 0.333, 0.167) | 2.6784 | 2.8573 | 3.0063 | 8.2243 | 8.4809 | 8.5416 |
| (0.4, 0, −0.333) | 2.7131 | 2.8568 | 2.9901 | 8.2250 | 8.5104 | 8.5451 |
| (0, 0.333, 0) | 2.8832 | 2.9427 | 3.0500 | 8.3305 | 8.5204 | 8.5901 |
| (0.4, 0.167, 0.333) | 2.7040 | 2.8645 | 2.9952 | 8.2263 | 8.4890 | 8.5691 |
| (0.4, −0.333, 0.333) | 2.6954 | 2.8525 | 3.0479 | 8.2793 | 8.4629 | 8.5193 |
| (0.4, 0.167, 0.5) | 2.7070 | 2.8651 | 2.9882 | 8.2277 | 8.4971 | 8.5491 |
| (0.5, 0.5, 0.5) | 2.6984 | 2.8557 | 3.0465 | 8.2584 | 8.4520 | 8.5053 |
| (0.5, 0, 0.167) | 2.7139 | 2.8649 | 3.0172 | 8.2293 | 8.4658 | 8.5537 |
| (0.5, 0.5, 0) | 2.6732 | 2.8566 | 3.0089 | 8.2295 | 8.4753 | 8.5445 |
| (0.5, 0.333, 0.333) | 2.6915 | 2.8543 | 3.0159 | 8.2306 | 8.4750 | 8.5290 |
| (0.3, −0.333, 0.5) | 2.6903 | 2.8517 | 3.0448 | 8.3159 | 8.4809 | 8.5307 |
| (0.4, −0.333, 0.5) | 2.6933 | 2.8488 | 3.0446 | 8.2706 | 8.4687 | 8.5160 |
| (0.4, 0.5, 0.5) | 2.6862 | 2.8560 | 3.0429 | 8.2742 | 8.4584 | 8.5128 |
| (0.4, −0.167, −0.333) | 2.6926 | 2.8439 | 3.0037 | 8.2327 | 8.5100 | 8.5368 |
| (0.5, 0.333, 0) | 2.6959 | 2.8571 | 3.0135 | 8.2327 | 8.4726 | 8.5467 |
| (0.5, 0.333, −0.333) | 2.7062 | 2.8521 | 3.0427 | 8.2547 | 8.4527 | 8.5217 |
| (0.5, 0.167, −0.333) | 2.7177 | 2.8576 | 3.0238 | 8.2339 | 8.4694 | 8.5431 |
| (0.1, 0.5, 0) | 2.8462 | 2.9608 | 3.0416 | 8.3185 | 8.5111 | 8.5991 |
| (0.3, −0.333, 0.333) | 2.6904 | 2.8572 | 3.0416 | 8.3178 | 8.4889 | 8.5331 |
| (0.3, −0.167, 0.333) | 2.6987 | 2.8424 | 3.0414 | 8.3149 | 8.4791 | 8.5525 |
| (0, 0.333, 0.167) | 2.8741 | 2.9566 | 3.0410 | 8.3338 | 8.5139 | 8.5909 |
| (0.1, 0.333, 0) | 2.8379 | 2.9524 | 3.0407 | 8.3261 | 8.5098 | 8.5787 |
| (0.4, 0.5, −0.333) | 2.6757 | 2.8527 | 3.0401 | 8.2669 | 8.4572 | 8.5203 |
| (0.4, −0.167, 0.333) | 2.7062 | 2.8466 | 3.0398 | 8.2640 | 8.4684 | 8.5454 |
| (0.4, −0.167, −0.167) | 2.6920 | 2.8492 | 3.0013 | 8.2361 | 8.5105 | 8.5370 |
| (0.4, 0.333, 0.167) | 2.6980 | 2.8596 | 3.0029 | 8.2364 | 8.4793 | 8.5609 |
| (0.4, 0, 0.333) | 2.7126 | 2.8550 | 3.0147 | 8.2365 | 8.4819 | 8.5697 |
| (0.5, 0.5, 0.167) | 2.6881 | 2.8528 | 3.0198 | 8.2371 | 8.4682 | 8.5312 |
| (0.5, 0.167, 0) | 2.7098 | 2.8593 | 3.0211 | 8.2374 | 8.4592 | 8.5539 |
| (0.5, 0.5, 0.333) | 2.6950 | 2.8535 | 3.0381 | 8.2517 | 8.4567 | 8.5129 |
| (0.4, 0.167, 0.167) | 2.7234 | 2.8593 | 3.0098 | 8.2375 | 8.4700 | 8.5745 |
| (0.4, −0.167, 0.167) | 2.7047 | 2.8478 | 3.0369 | 8.2697 | 8.4624 | 8.5500 |
| (0.5, 0, 0) | 2.7123 | 2.8606 | 3.0238 | 8.2390 | 8.4510 | 8.5517 |
| (0.4, 0, −0.167) | 2.7203 | 2.8567 | 3.0031 | 8.2394 | 8.4894 | 8.5398 |
| (0.4, 0.167, −0.333) | 2.7186 | 2.8573 | 3.0013 | 8.2398 | 8.4852 | 8.5374 |
| (0.4, 0.333, 0.333) | 2.6723 | 2.8607 | 3.0032 | 8.2403 | 8.4835 | 8.5424 |
| (0.2, −0.333, 0.5) | 2.7179 | 2.8801 | 3.0351 | 8.3477 | 8.5029 | 8.5609 |
| (0.1, 0.333, 0.167) | 2.8336 | 2.9530 | 3.0342 | 8.3243 | 8.5116 | 8.5913 |
| (0.4, −0.333, −0.167) | 2.6771 | 2.8442 | 3.0104 | 8.2419 | 8.4926 | 8.5393 |
| (0.3, 0.5, −0.333) | 2.6843 | 2.8728 | 3.0334 | 8.3018 | 8.4727 | 8.5340 |
| (0.5, 0.333, −0.167) | 2.7060 | 2.8513 | 3.0334 | 8.2488 | 8.4557 | 8.5343 |
| (0.2, −0.167, 0.333) | 2.7291 | 2.8556 | 3.0329 | 8.3519 | 8.5069 | 8.5649 |
| (0.5, 0.333, 0.5) | 2.7037 | 2.8550 | 3.0327 | 8.2450 | 8.4639 | 8.5186 |
| (0.4, 0.5, 0) | 2.6902 | 2.8540 | 3.0095 | 8.2430 | 8.4799 | 8.5571 |
| (0.5, 0.167, −0.167) | 2.7134 | 2.8535 | 3.0320 | 8.2450 | 8.4519 | 8.5483 |
| (0.3, 0.5, 0.5) | 2.6841 | 2.8686 | 3.0315 | 8.3071 | 8.4858 | 8.5271 |
| (0.4, −0.333, 0.167) | 2.6812 | 2.8508 | 3.0311 | 8.2672 | 8.4777 | 8.5274 |
| (0, 0.333, −0.167) | 2.8770 | 2.9432 | 3.0306 | 8.3347 | 8.5267 | 8.6031 |
| (0.4, 0.333, 0) | 2.7235 | 2.8581 | 3.0149 | 8.2451 | 8.4639 | 8.5630 |
| (0.4, −0.167, 0.5) | 2.7005 | 2.8459 | 3.0218 | 8.2451 | 8.4917 | 8.5401 |
| (0.4, 0.5, 0.333) | 2.6742 | 2.8579 | 3.0304 | 8.2658 | 8.4709 | 8.5196 |
| (0.4, 0.333, −0.167) | 2.7164 | 2.8550 | 3.0293 | 8.2582 | 8.4512 | 8.5437 |
| (0.2, −0.167, 0.5) | 2.7160 | 2.8439 | 3.0290 | 8.3428 | 8.5021 | 8.5661 |
| (0.3, −0.167, 0.5) | 2.6859 | 2.8329 | 3.0290 | 8.2973 | 8.4938 | 8.5502 |
| (0.4, 0.333, −0.333) | 2.6970 | 2.8537 | 3.0288 | 8.2616 | 8.4571 | 8.5295 |
| (0.2, −0.333, 0.333) | 2.7346 | 2.8841 | 3.0285 | 8.3412 | 8.5231 | 8.5644 |
| (0.3, −0.167, 0.167) | 2.7174 | 2.8492 | 3.0280 | 8.3094 | 8.4908 | 8.5499 |
| (0.1, 0.5, 0.167) | 2.8405 | 2.9593 | 3.0277 | 8.3200 | 8.5213 | 8.6093 |
| (0.3, −0.333, −0.333) | 2.6757 | 2.8565 | 3.0276 | 8.2952 | 8.4946 | 8.5326 |
| (0.4, −0.333, 0) | 2.6696 | 2.8494 | 3.0112 | 8.2482 | 8.4943 | 8.5423 |
| (0.1, 0.5, −0.167) | 2.8343 | 2.9721 | 3.0266 | 8.3267 | 8.5052 | 8.5926 |
| (0.4, 0, 0.167) | 2.7219 | 2.8513 | 3.0264 | 8.2528 | 8.4601 | 8.5645 |
| (0.4, −0.333, −0.333) | 2.6765 | 2.8449 | 3.0263 | 8.2524 | 8.4823 | 8.5238 |
| (0.1, −0.167, 0.5) | 2.7844 | 2.8776 | 3.0258 | 8.3605 | 8.5181 | 8.5770 |
| (0.4, 0.5, 0.167) | 2.6551 | 2.8551 | 3.0138 | 8.2498 | 8.4823 | 8.5376 |
| (0.4, 0.167, 0) | 2.7347 | 2.8562 | 3.0200 | 8.2508 | 8.4530 | 8.5607 |
| (0.1, −0.333, 0.5) | 2.7752 | 2.9253 | 3.0245 | 8.3532 | 8.5199 | 8.5910 |
| (0.4, 0.167, −0.167) | 2.7285 | 2.8541 | 3.0175 | 8.2515 | 8.4600 | 8.5450 |
| (0.4, 0.5, −0.167) | 2.6988 | 2.8525 | 3.0239 | 8.2515 | 8.4674 | 8.5394 |
| (0.3, 0, 0.167) | 2.7384 | 2.8554 | 3.0237 | 8.2982 | 8.4745 | 8.5668 |
| (0.1, −0.167, 0.333) | 2.8140 | 2.8793 | 3.0232 | 8.3610 | 8.5303 | 8.5729 |
| (0.4, 0.333, 0.5) | 2.6862 | 2.8594 | 3.0145 | 8.2526 | 8.4736 | 8.5284 |
| (0.3, 0, 0.333) | 2.7200 | 2.8406 | 3.0216 | 8.2873 | 8.4835 | 8.5777 |
| (0.4, −0.167, 0) | 2.7025 | 2.8511 | 3.0165 | 8.2540 | 8.4849 | 8.5448 |
| (0.2, 0, 0.333) | 2.7419 | 2.8544 | 3.0213 | 8.3354 | 8.4982 | 8.5777 |
| (0.2, −0.333, −0.333) | 2.7408 | 2.8968 | 3.0211 | 8.3317 | 8.4997 | 8.5614 |
| (0.3, 0.5, −0.167) | 2.7003 | 2.8851 | 3.0210 | 8.2846 | 8.4788 | 8.5484 |
| (0.4, 0, 0) | 2.7256 | 2.8541 | 3.0197 | 8.2547 | 8.4615 | 8.5511 |
| (0.3, −0.333, 0.167) | 2.7059 | 2.8569 | 3.0208 | 8.2982 | 8.5134 | 8.5386 |
| (0.1, −0.333, 0.333) | 2.8045 | 2.9249 | 3.0207 | 8.3472 | 8.5330 | 8.5926 |
| (0, 0.167, 0.5) | 2.8273 | 2.8987 | 3.0206 | 8.3554 | 8.5230 | 8.5857 |
| (0, 0, 0.5) | 2.8414 | 2.8645 | 3.0202 | 8.3618 | 8.5250 | 8.5745 |
| (0, 0.5, 0.333) | 2.8403 | 2.9736 | 3.0200 | 8.3364 | 8.5196 | 8.6159 |
| (0, 0.333, 0.5) | 2.8124 | 2.9458 | 3.0199 | 8.3456 | 8.5216 | 8.6084 |
| (0.1, 0.333, −0.167) | 2.8266 | 2.9515 | 3.0196 | 8.3304 | 8.5159 | 8.5796 |
| (0.3, 0.5, 0.333) | 2.6876 | 2.8711 | 3.0194 | 8.2945 | 8.5079 | 8.5320 |
| (0, 0.333, −0.333) | 2.8367 | 2.9445 | 3.0192 | 8.3428 | 8.5265 | 8.6114 |
| (0.3, 0.333, −0.167) | 2.7190 | 2.8845 | 3.0187 | 8.2880 | 8.4660 | 8.5497 |
| (0.1, 0, 0.333) | 2.8186 | 2.8745 | 3.0177 | 8.3585 | 8.5207 | 8.5707 |
| (0.1, 0, 0.5) | 2.8005 | 2.8466 | 3.0173 | 8.3517 | 8.5158 | 8.5809 |
| (0.2, 0.5, −0.333) | 2.7391 | 2.9220 | 3.0172 | 8.3295 | 8.4972 | 8.5583 |
| (0.1, 0.333, 0.333) | 2.8037 | 2.9471 | 3.0164 | 8.3267 | 8.5161 | 8.6079 |
| (0, 0.333, 0.333) | 2.8460 | 2.9673 | 3.0163 | 8.3407 | 8.5151 | 8.6004 |
| (0, 0.5, 0.5) | 2.8065 | 2.9688 | 3.0163 | 8.3414 | 8.5208 | 8.6172 |
| (0.2, 0.5, 0.5) | 2.7084 | 2.9112 | 3.0160 | 8.3311 | 8.5192 | 8.5548 |
| (0, 0.167, −0.333) | 2.8489 | 2.8934 | 3.0158 | 8.3532 | 8.5284 | 8.5900 |
| (0.1, 0.167, 0.333) | 2.8115 | 2.9130 | 3.0146 | 8.3405 | 8.5125 | 8.5871 |
| (0.3, 0.333, 0) | 2.7298 | 2.8922 | 3.0139 | 8.2776 | 8.4719 | 8.5683 |
| (0.1, 0.167, 0.167) | 2.8345 | 2.9384 | 3.0137 | 8.3423 | 8.5158 | 8.5680 |
| (0.2, 0.333, 0) | 2.7657 | 2.9438 | 3.0137 | 8.3087 | 8.4902 | 8.5728 |
| (0.1, 0.5, 0.333) | 2.8001 | 2.9594 | 3.0130 | 8.3306 | 8.5257 | 8.6098 |
| (0.3, 0.167, 0.167) | 2.7374 | 2.8715 | 3.0127 | 8.2784 | 8.4752 | 8.5802 |
| (0.3, 0.167, 0) | 2.7455 | 2.8790 | 3.0123 | 8.2861 | 8.4678 | 8.5617 |
| (0.2, 0.167, 0.167) | 2.7582 | 2.9133 | 3.0119 | 8.3192 | 8.4936 | 8.5759 |
| (0.3, 0.167, 0.5) | 2.7053 | 2.8521 | 2.9842 | 8.2637 | 8.5082 | 8.5663 |
| (0, 0, 0.333) | 2.8543 | 2.8857 | 3.0117 | 8.3595 | 8.5267 | 8.5746 |
| (0.2, 0.5, −0.167) | 2.7601 | 2.9423 | 3.0114 | 8.3140 | 8.4934 | 8.5688 |
| (0.3, 0, −0.333) | 2.7198 | 2.8281 | 2.9817 | 8.2648 | 8.5151 | 8.5646 |
| (0, 0.167, 0.333) | 2.8477 | 2.9333 | 3.0107 | 8.3537 | 8.5199 | 8.5773 |
| (0.1, 0.167, 0.5) | 2.7839 | 2.8857 | 3.0107 | 8.3365 | 8.5155 | 8.6028 |
| (0.2, 0, 0.167) | 2.7630 | 2.8860 | 3.0106 | 8.3372 | 8.5058 | 8.5600 |
| (0.3, 0.333, −0.333) | 2.6953 | 2.8718 | 3.0105 | 8.2903 | 8.4834 | 8.5349 |
| (0.2, 0.333, 0.167) | 2.7525 | 2.9336 | 3.0099 | 8.3030 | 8.5028 | 8.5908 |
| (0.1, −0.333, −0.333) | 2.8123 | 2.9554 | 3.0093 | 8.3450 | 8.5082 | 8.5908 |
| (0.2, −0.167, 0.167) | 2.7656 | 2.8753 | 3.0093 | 8.3385 | 8.5269 | 8.5594 |
| (0.1, 0.5, 0.5) | 2.7674 | 2.9591 | 3.0091 | 8.3400 | 8.5224 | 8.6012 |
| (0.2, 0.5, 0.333) | 2.7305 | 2.9160 | 3.0091 | 8.3181 | 8.5309 | 8.5701 |
| (0.3, 0.167, 0.333) | 2.7150 | 2.8572 | 3.0005 | 8.2671 | 8.4933 | 8.5889 |
| (0.2, 0, 0.5) | 2.7333 | 2.8277 | 3.0083 | 8.3202 | 8.5042 | 8.5876 |
| (0.2, 0.167, 0.333) | 2.7388 | 2.8829 | 3.0081 | 8.3111 | 8.5009 | 8.5972 |
| (0.3, 0.5, 0.167) | 2.7067 | 2.8735 | 3.0079 | 8.2784 | 8.5089 | 8.5551 |
| (0.3, 0.5, 0) | 2.7167 | 2.8837 | 3.0075 | 8.2739 | 8.4960 | 8.5634 |
| (0.1, −0.167, −0.333) | 2.8102 | 2.9033 | 3.0070 | 8.3491 | 8.5162 | 8.5756 |
| (0.2, 0.333, −0.167) | 2.7593 | 2.9316 | 3.0065 | 8.3160 | 8.4934 | 8.5583 |
| (0.1, 0.333, 0.5) | 2.7696 | 2.9395 | 3.0064 | 8.3318 | 8.5205 | 8.6125 |
| (0.3, 0.333, 0.167) | 2.7167 | 2.8822 | 3.0042 | 8.2692 | 8.4904 | 8.5799 |
| (0.3, −0.333, −0.167) | 2.7007 | 2.8604 | 3.0057 | 8.2786 | 8.5101 | 8.5419 |
| (0.1, 0.167, 0) | 2.8395 | 2.9360 | 3.0051 | 8.3388 | 8.5235 | 8.5635 |
| (0.3, 0, 0) | 2.7467 | 2.8586 | 3.0048 | 8.2897 | 8.4903 | 8.5476 |
| (0.3, 0, 0.5) | 2.7061 | 2.8314 | 3.0007 | 8.2708 | 8.5024 | 8.5786 |
| (0.3, 0.167, −0.333) | 2.7205 | 2.8516 | 2.9834 | 8.2709 | 8.5111 | 8.5385 |
| (0.2, −0.333, 0.167) | 2.7708 | 2.8993 | 3.0046 | 8.3231 | 8.5372 | 8.5678 |
| (0.3, 0.333, 0.333) | 2.6912 | 2.8729 | 2.9974 | 8.2713 | 8.5050 | 8.5600 |
| (0.1, −0.333, 0.167) | 2.8500 | 2.9452 | 3.0034 | 8.3331 | 8.5351 | 8.5929 |
| (0.1, −0.333, 0) | 2.8579 | 2.9572 | 3.0032 | 8.3256 | 8.5258 | 8.5932 |
| (0.2, −0.167, −0.333) | 2.7374 | 2.8546 | 3.0027 | 8.3232 | 8.5140 | 8.5620 |
| (0.3, −0.167, −0.333) | 2.6904 | 2.8319 | 3.0027 | 8.2778 | 8.5162 | 8.5442 |
| (0.2, 0.5, 0) | 2.7689 | 2.9487 | 3.0025 | 8.3025 | 8.5069 | 8.5818 |
| (0.2, 0.5, 0.167) | 2.7609 | 2.9324 | 3.0023 | 8.3044 | 8.5233 | 8.5856 |
| (0.3, 0, −0.167) | 2.7403 | 2.8416 | 2.9842 | 8.2733 | 8.5159 | 8.5411 |
| (0, 0.167, 0.167) | 2.8678 | 2.9547 | 3.0022 | 8.3486 | 8.5251 | 8.5718 |
| (0.3, −0.333, 0) | 2.7179 | 2.8565 | 3.0022 | 8.2800 | 8.5203 | 8.5503 |
| (0.3, −0.167, −0.167) | 2.7187 | 2.8354 | 2.9882 | 8.2739 | 8.5279 | 8.5439 |
| (0.2, 0.333, 0.333) | 2.7296 | 2.9145 | 3.0012 | 8.3035 | 8.5157 | 8.5937 |
| (0.2, 0.167, 0) | 2.7691 | 2.9212 | 3.0009 | 8.3197 | 8.4986 | 8.5575 |
| (0.3, −0.167, 0) | 2.7317 | 2.8446 | 3.0008 | 8.2881 | 8.5195 | 8.5470 |
| (0, 0.167, 0) | 2.8828 | 2.9404 | 3.0004 | 8.3443 | 8.5302 | 8.5776 |
| (0.1, −0.333, −0.167) | 2.8388 | 2.9714 | 3.0004 | 8.3316 | 8.5122 | 8.5926 |
| (0, 0.167, −0.167) | 2.8845 | 2.9149 | 3.0001 | 8.3470 | 8.5308 | 8.5879 |
| (0.1, 0, −0.333) | 2.8153 | 2.8521 | 2.9998 | 8.3422 | 8.5182 | 8.5846 |
| (0.1, 0.333, −0.333) | 2.7929 | 2.9497 | 2.9993 | 8.3338 | 8.5215 | 8.5959 |
| (0.3, 0.167, −0.167) | 2.7380 | 2.8652 | 2.9991 | 8.2811 | 8.4855 | 8.5428 |

BoltzTraP2 returned 3.0710 eV for the valence band's top and 8.2045 eV for the conduction band's bottom. Their difference is a gap of 5.134 eV, against 5.128 eV in the run that relaxed the cell, which had rVV10 and other settings. A semilocal gap is too narrow, and a hybrid functional widens it by mixing in exact exchange. In separate runs in our DFT code, the dielectric-dependent hybrid of r²SCAN made this state's gap 3.672 eV wider than r²SCAN did, so for transport the two sides were moved that much further apart. That matters only for carriers that heat excites across it, and leaves the masses as they are.

A series can swing between its points, so 40 further k-points beside the edges were calculated and kept out of the fit:

| k | V1 calculated | V1 fitted | C1 calculated | C1 fitted |
| --- | --- | --- | --- | --- |
| (−0.004, 0.338, −0.012) | 3.0497 | 3.0498 | 8.3303 | 8.3301 |
| (0.011, 0.307, −0.009) | 3.0449 | 3.0450 | 8.3329 | 8.3327 |
| (−0.028, 0.317, 0.032) | 3.0388 | 3.0353 | 8.3317 | 8.3317 |
| (0.023, 0.265, 0.059) | 3.0370 | 3.0349 | 8.3369 | 8.3368 |
| (−0.004, −0.495, −0.012) | 3.0708 | 3.0709 | 8.3232 | 8.3226 |
| (0.011, 0.474, −0.009) | 3.0703 | 3.0705 | 8.3229 | 8.3228 |
| (−0.028, 0.484, 0.032) | 3.0672 | 3.0667 | 8.3228 | 8.3228 |
| (0.023, 0.432, 0.059) | 3.0663 | 3.0670 | 8.3239 | 8.3240 |
| (−0.004, −0.495, 0.155) | 3.0548 | 3.0551 | 8.3272 | 8.3267 |
| (0.011, 0.474, 0.158) | 3.0550 | 3.0555 | 8.3259 | 8.3262 |
| (−0.028, 0.484, 0.199) | 3.0435 | 3.0406 | 8.3295 | 8.3296 |
| (0.023, 0.432, 0.226) | 3.0413 | 3.0399 | 8.3292 | 8.3293 |
| (0.396, −0.329, 0.322) | 3.0473 | 3.0474 | 8.2808 | 8.2807 |
| (0.411, −0.359, 0.325) | 3.0464 | 3.0464 | 8.2751 | 8.2749 |
| (0.372, −0.35, 0.365) | 3.0481 | 3.0481 | 8.2904 | 8.2904 |
| (0.423, −0.402, 0.392) | 3.0476 | 3.0476 | 8.2716 | 8.2716 |
| (0.496, 0.005, 0.322) | 3.0018 | 3.0017 | 8.2132 | 8.2130 |
| (−0.489, −0.026, 0.325) | 3.0023 | 3.0022 | 8.2147 | 8.2147 |
| (0.472, −0.016, 0.365) | 3.0029 | 3.0027 | 8.2141 | 8.2139 |
| (−0.477, −0.068, 0.392) | 2.9975 | 2.9977 | 8.2129 | 8.2130 |
| (0.496, 0.005, 0.488) | 2.9895 | 2.9895 | 8.2046 | 8.2046 |
| (−0.489, −0.026, 0.491) | 2.9895 | 2.9896 | 8.2052 | 8.2050 |
| (0.472, −0.016, −0.468) | 2.9901 | 2.9901 | 8.2062 | 8.2062 |
| (−0.477, −0.068, −0.441) | 2.9902 | 2.9904 | 8.2064 | 8.2064 |
| (0.496, 0.171, 0.155) | 3.0060 | 3.0060 | 8.2213 | 8.2213 |
| (−0.489, 0.14, 0.158) | 3.0064 | 3.0065 | 8.2216 | 8.2217 |
| (0.472, 0.15, 0.199) | 3.0044 | 3.0043 | 8.2192 | 8.2192 |
| (−0.477, 0.099, 0.226) | 3.0019 | 3.0019 | 8.2168 | 8.2167 |
| (0.496, 0.171, 0.322) | 2.9974 | 2.9974 | 8.2119 | 8.2119 |
| (−0.489, 0.14, 0.325) | 2.9967 | 2.9967 | 8.2107 | 8.2107 |
| (0.472, 0.15, 0.365) | 2.9941 | 2.9942 | 8.2110 | 8.2109 |
| (−0.477, 0.099, 0.392) | 2.9941 | 2.9941 | 8.2086 | 8.2087 |
| (0.496, 0.171, 0.488) | 3.0032 | 3.0033 | 8.2175 | 8.2175 |
| (−0.489, 0.14, 0.491) | 3.0018 | 3.0018 | 8.2149 | 8.2149 |
| (0.472, 0.15, −0.468) | 2.9994 | 2.9995 | 8.2172 | 8.2172 |
| (−0.477, 0.099, −0.441) | 3.0046 | 3.0045 | 8.2160 | 8.2161 |
| (0.496, −0.495, 0.488) | 3.0464 | 3.0465 | 8.2585 | 8.2584 |
| (−0.489, 0.474, 0.491) | 3.0462 | 3.0463 | 8.2583 | 8.2583 |
| (0.472, 0.484, −0.468) | 3.0459 | 3.0460 | 8.2594 | 8.2594 |
| (−0.477, 0.432, −0.441) | 3.0468 | 3.0468 | 8.2595 | 8.2596 |

Over all the bands, weighted by how near each level is to its edge, the root mean square miss is 0.7 meV. The series doesn't overshoot the calculated edges.

### Valleys and band edges

A valley is a minimum of a band's distance from the gap. Minima with a barrier of under 15 meV between them count as one valley, which is placed at a point of symmetry if it holds one, and its depth is that of its lowest point. These lie within 0.3 eV of their edge. Copies are those that symmetry makes, less any that are joined in that way, and more copies or bands hold more carriers at the same energy.

| Carriers | k | Depth (eV) | Copies | Bands |
| --- | --- | --- | --- | --- |
| holes | (0, 0.5, 0) | 0.000 | 1 | 1 |
| holes | (0.5, 0.5, 0.5) | 0.022 | 1 | 1 |
| holes | (0, 0, 0) | 0.179 | 1 | 1 |
| holes | (0.5, 0, 0.5) | 0.192 | 1 | 1 |
| holes | (0, 0, 0.5) | 0.294 | 1 | 1 |
| electrons | (0.5, 0, 0.5) | 0.000 | 1 | 1 |
| electrons | (0.5, 0, 0) | 0.245 | 1 | 1 |

The highest valence band is 0.11 eV wide among the calculated points, and the lowest conduction band 0.16 eV.

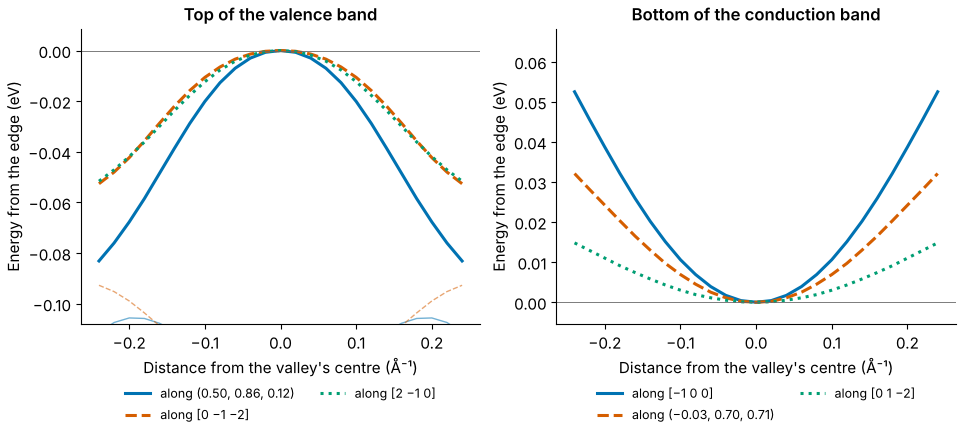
The interpolated bands of Ca3Sc2P4O16 (F3) near each edge, in r²SCAN, along the three principal axes of that side's conductivity. Thick lines are the band at the edge, and thin ones any of the next three that come into view. The two panels have their own scales.

The band at the holes' edge, in eV from that edge, through k = (0, 0.5, 0):

| Distance (Å⁻¹) | Along (0.50, 0.86, 0.12) | Along [0 −1 −2] | Along [2 −1 0] |
| --- | --- | --- | --- |
| −0.24 | −0.0831 | −0.0526 | −0.0516 |
| −0.22 | −0.0760 | −0.0480 | −0.0471 |
| −0.20 | −0.0677 | −0.0423 | −0.0419 |
| −0.18 | −0.0585 | −0.0357 | −0.0361 |
| −0.16 | −0.0485 | −0.0287 | −0.0299 |
| −0.14 | −0.0385 | −0.0219 | −0.0236 |
| −0.12 | −0.0288 | −0.0158 | −0.0177 |
| −0.10 | −0.0201 | −0.0106 | −0.0123 |
| −0.08 | −0.0127 | −0.0065 | −0.0077 |
| −0.06 | −0.0070 | −0.0034 | −0.0042 |
| −0.04 | −0.0030 | −0.0014 | −0.0018 |
| −0.02 | −0.0007 | −0.0003 | −0.0004 |
| 0.00 | 0.0000 | 0.0000 | 0.0000 |
| 0.02 | −0.0007 | −0.0003 | −0.0004 |
| 0.04 | −0.0030 | −0.0014 | −0.0018 |
| 0.06 | −0.0070 | −0.0034 | −0.0042 |
| 0.08 | −0.0127 | −0.0065 | −0.0077 |
| 0.10 | −0.0201 | −0.0106 | −0.0123 |
| 0.12 | −0.0288 | −0.0158 | −0.0177 |
| 0.14 | −0.0385 | −0.0219 | −0.0236 |
| 0.16 | −0.0485 | −0.0287 | −0.0299 |
| 0.18 | −0.0585 | −0.0357 | −0.0361 |
| 0.20 | −0.0677 | −0.0423 | −0.0419 |
| 0.22 | −0.0760 | −0.0480 | −0.0471 |
| 0.24 | −0.0831 | −0.0526 | −0.0516 |

Its rise is its mean move away from the gap at ±0.04 Å⁻¹, and a parabola has m/mₑ = 3.81 eV Å² × k² over that rise. These masses are the fitted series' at this one point, and the next section's average over all the warm carriers.

| Along | Rise (meV) | Mass (mₑ) |
| --- | --- | --- |
| (0.50, 0.86, 0.12) | 3.00 | 2.0 |
| [0 −1 −2] | 1.40 | 4.4 |
| [2 −1 0] | 1.80 | 3.4 |

The band at the electrons' edge, in eV from that edge, through k = (0.5, 0, 0.5):

| Distance (Å⁻¹) | Along [−1 0 0] | Along (−0.03, 0.70, 0.71) | Along [0 1 −2] |
| --- | --- | --- | --- |
| −0.24 | 0.0525 | 0.0321 | 0.0148 |
| −0.22 | 0.0455 | 0.0281 | 0.0129 |
| −0.20 | 0.0387 | 0.0242 | 0.0110 |
| −0.18 | 0.0321 | 0.0203 | 0.0091 |
| −0.16 | 0.0259 | 0.0165 | 0.0074 |
| −0.14 | 0.0202 | 0.0130 | 0.0058 |
| −0.12 | 0.0151 | 0.0097 | 0.0043 |
| −0.10 | 0.0106 | 0.0069 | 0.0030 |
| −0.08 | 0.0069 | 0.0045 | 0.0019 |
| −0.06 | 0.0039 | 0.0025 | 0.0011 |
| −0.04 | 0.0017 | 0.0011 | 0.0005 |
| −0.02 | 0.0004 | 0.0002 | 0.0001 |
| 0.00 | 0.0000 | 0.0000 | 0.0000 |
| 0.02 | 0.0004 | 0.0002 | 0.0001 |
| 0.04 | 0.0017 | 0.0011 | 0.0005 |
| 0.06 | 0.0039 | 0.0025 | 0.0011 |
| 0.08 | 0.0069 | 0.0045 | 0.0019 |
| 0.10 | 0.0106 | 0.0069 | 0.0030 |
| 0.12 | 0.0151 | 0.0097 | 0.0043 |
| 0.14 | 0.0202 | 0.0130 | 0.0058 |
| 0.16 | 0.0259 | 0.0165 | 0.0074 |
| 0.18 | 0.0321 | 0.0203 | 0.0091 |
| 0.20 | 0.0387 | 0.0242 | 0.0110 |
| 0.22 | 0.0455 | 0.0281 | 0.0129 |
| 0.24 | 0.0525 | 0.0321 | 0.0148 |

Its rises and masses are found in the same way. A rise that is smaller than the fit's miss gives only a rough mass.

| Along | Rise (meV) | Mass (mₑ) |
| --- | --- | --- |
| [−1 0 0] | 1.70 | 3.6 |
| (−0.03, 0.70, 0.71) | 1.10 | 5.5 |
| [0 1 −2] | 0.50 | 12 |

### Effective masses

The mass that counts for conduction averages over every valley and band that the carriers occupy. With one time τ between collisions, σ = ne²τ/m, so the calculated σ/τ and n give the tensor 1/m without any knowledge of τ.

For holes at 300 K, BoltzTraP2 returned these densities and conductivities, with σ/τ in 10¹⁶ S/(m s):

| Fermi level into the band (eV) | Holes per cm³ | xx | xy | xz | yy | yz | zz |
| --- | --- | --- | --- | --- | --- | --- | --- |
| −0.290 | 1.12×10¹⁶ | 0.0017 | 0.0005 | 0.0000 | 0.0023 | 0.0001 | 0.0020 |
| −0.270 | 2.42×10¹⁶ | 0.0038 | 0.0011 | 0.0000 | 0.0050 | 0.0002 | 0.0043 |
| −0.250 | 5.25×10¹⁶ | 0.0082 | 0.0024 | 0.0001 | 0.0109 | 0.0004 | 0.0092 |
| −0.230 | 1.14×10¹⁷ | 0.0177 | 0.0052 | 0.0002 | 0.0235 | 0.0009 | 0.0200 |
| −0.210 | 2.47×10¹⁷ | 0.0384 | 0.0113 | 0.0003 | 0.0510 | 0.0019 | 0.0433 |
| −0.190 | 5.35×10¹⁷ | 0.0833 | 0.0244 | 0.0007 | 0.1105 | 0.0041 | 0.0938 |
| −0.170 | 1.16×10¹⁸ | 0.1804 | 0.0529 | 0.0016 | 0.2395 | 0.0089 | 0.2033 |
| −0.150 | 2.51×10¹⁸ | 0.3908 | 0.1145 | 0.0034 | 0.5188 | 0.0193 | 0.4405 |
| −0.130 | 5.44×10¹⁸ | 0.8457 | 0.2478 | 0.0075 | 1.1229 | 0.0419 | 0.9535 |
| −0.110 | 1.18×10¹⁹ | 1.8268 | 0.5350 | 0.0166 | 2.4266 | 0.0910 | 2.0607 |
| −0.090 | 2.54×10¹⁹ | 3.9301 | 1.1499 | 0.0382 | 5.2247 | 0.1977 | 4.4386 |
| −0.070 | 5.48×10¹⁹ | 8.3834 | 2.4479 | 0.0922 | 11.1643 | 0.4305 | 9.4918 |

Between those rows, the 1.0×10¹⁷ holes per cm³ of a net doping of 10¹⁷ have this σ/τ, in the same unit:

```
    0.015566     0.004563     0.000134
    0.004563     0.020661     0.000769
    0.000134     0.000769     0.017541
```

Dividing by ne²/mₑ = 0.2818, also in that unit, gives 1/m in 1/mₑ:

```
    0.05524     0.01619     0.00047
    0.01619     0.07332     0.00273
    0.00047     0.00273     0.06225
```

Its principal masses are 12 along (0.50, 0.86, 0.12), 16 along [0 1 2] and 22 along [2 −1 0]. The conductivity mass of grains side by side is their harmonic mean, 15.7 mₑ. The Fermi level lies 0.233 eV from the edge, inside the gap, where one parabolic band of free electrons would hold 3.02×10¹⁵ per cm³. The density-of-states mass is therefore (1.00×10¹⁷/3.02×10¹⁵)^(2/3) = 10.3 mₑ.

With four different tenths of the k-points left out of the fit, though never the two at the edges, the conductivity mass is 15.69, 15.68, 16.07 and 16.22. Its largest change, 0.50 mₑ, is taken as the error from the sampling.

For electrons at 300 K, BoltzTraP2 returned these densities and conductivities, with σ/τ in 10¹⁶ S/(m s):

| Fermi level into the band (eV) | Electrons per cm³ | xx | xy | xz | yy | yz | zz |
| --- | --- | --- | --- | --- | --- | --- | --- |
| −0.280 | 1.17×10¹⁶ | 0.0060 | 0.0002 | 0.0000 | 0.0012 | 0.0006 | 0.0012 |
| −0.260 | 2.55×10¹⁶ | 0.0131 | 0.0004 | 0.0000 | 0.0025 | 0.0013 | 0.0026 |
| −0.240 | 5.52×10¹⁶ | 0.0284 | 0.0008 | −0.0001 | 0.0055 | 0.0028 | 0.0056 |
| −0.220 | 1.20×10¹⁷ | 0.0615 | 0.0018 | −0.0002 | 0.0119 | 0.0062 | 0.0121 |
| −0.200 | 2.59×10¹⁷ | 0.1332 | 0.0039 | −0.0004 | 0.0258 | 0.0133 | 0.0262 |
| −0.180 | 5.62×10¹⁷ | 0.2887 | 0.0084 | −0.0009 | 0.0560 | 0.0289 | 0.0567 |
| −0.160 | 1.22×10¹⁸ | 0.6256 | 0.0181 | −0.0020 | 0.1213 | 0.0626 | 0.1228 |
| −0.140 | 2.64×10¹⁸ | 1.3546 | 0.0392 | −0.0044 | 0.2625 | 0.1354 | 0.2659 |
| −0.120 | 5.71×10¹⁸ | 2.9300 | 0.0847 | −0.0095 | 0.5672 | 0.2927 | 0.5746 |
| −0.100 | 1.23×10¹⁹ | 6.3213 | 0.1825 | −0.0206 | 1.2211 | 0.6303 | 1.2375 |
| −0.080 | 2.65×10¹⁹ | 13.5645 | 0.3909 | −0.0448 | 2.6078 | 1.3473 | 2.6454 |
| −0.060 | 5.65×10¹⁹ | 28.7807 | 0.8259 | −0.0974 | 5.4783 | 2.8351 | 5.5682 |

Between those rows, the 1.0×10¹⁷ electrons per cm³ of a net doping of 10¹⁷ have this σ/τ, in the same unit:

```
    0.051370     0.001486    -0.000166
    0.001486     0.009964     0.005140
   -0.000166     0.005140     0.010090
```

Dividing by ne²/mₑ = 0.2818, also in that unit, gives 1/m in 1/mₑ:

```
    0.18230     0.00527    -0.00059
    0.00527     0.03536     0.01824
   -0.00059     0.01824     0.03581
```

Its principal masses are 5.5 along [1 0 0], 19 along (−0.03, 0.70, 0.71) and over 30 along [0 1 −2]. The conductivity mass of grains side by side is their harmonic mean, 11.8 mₑ. The Fermi level lies 0.225 eV from the edge, inside the gap, where one parabolic band of free electrons would hold 4.22×10¹⁵ per cm³. The density-of-states mass is therefore (1.00×10¹⁷/4.22×10¹⁵)^(2/3) = 8.24 mₑ.

With four different tenths of the k-points left out of the fit, though never the two at the edges, the conductivity mass is 11.83, 11.83, 11.84 and 11.84. Its largest change, 0.0062 mₑ, is taken as the error from the sampling. BoltzTraP2's four fits and sums, for both carriers, took 19 s on 4 CPUs (AMD EPYC).

Hotter carriers reach further from the edge, where a band is no longer a parabola and other valleys begin:

| Carriers | T (K) | Lightest | Middle | Heaviest | Conductivity mass | Density-of-states mass |
| --- | --- | --- | --- | --- | --- | --- |
| holes | 300 | 12.0 | 16.1 | 21.9 | 15.7 | 10.3 |
| holes | 600 | 20.6 | 29.1 | over 30 | 26.2 | 10.5 |
| holes | 900 | 24.8 | over 30 | over 30 | over 30 | 9.70 |
| electrons | 300 | 5.48 | 18.6 | over 30 | 11.8 | 8.24 |
| electrons | 600 | 9.30 | over 30 | over 30 | 21.0 | 7.72 |
| electrons | 900 | 14.6 | over 30 | over 30 | over 30 | 7.19 |

### The undoped crystal

A band holds carriers as N = 2(m kT/2πħ²)^(3/2) levels at its edge would, with m the density-of-states mass above. Heat then excites nᵢ = √(N_c N_v) exp(−E_g/2kT) of each kind. The gap is 5.134 + 3.672 = 8.806 eV, with the correction from the dielectric-dependent hybrid of r²SCAN, and is kept at its value for atoms at rest. Hybrids differ in how much exact exchange they mix in, and so in the gap. In the calculation of this polymorph's optics, HSE06 widens it by 6.623 − 5.128 = 1.495 eV. That would multiply nᵢ at 300 K by exp((3.672 − 1.495) eV/2kT), which is about 1.9×10¹⁸, and shows how uncertain nᵢ is.

| T (K) | N_c (per cm³) | N_v (per cm³) | E_g/2kT | nᵢ (per cm³) | Fermi level above the valence top (eV) |
| --- | --- | --- | --- | --- | --- |
| 300 | 5.94×10²⁰ | 8.32×10²⁰ | 170.31 | 7.65×10⁻⁵⁴ | 4.407 |
| 600 | 1.52×10²¹ | 2.43×10²¹ | 85.15 | 2.00×10⁻¹⁶ | 4.415 |
| 900 | 2.51×10²¹ | 3.94×10²¹ | 56.77 | 6.97×10⁻⁴ | 4.420 |

### Limits

A mass's error bar is its largest change when a tenth of the k-points is left out of the fit. That covers the sampling alone, and not the functional or the model. No Boltzmann mobility is given for holes. The holes' conductivity mass is over 3 electron masses, so they would go only about an atomic spacing between collisions, and band transport doesn't describe them. No Boltzmann mobility is given for electrons. The electrons' conductivity mass is over 3 electron masses, so they would go only about an atomic spacing between collisions, and band transport doesn't describe them. Whether the crystal can be doped is a question for its defects.

## Thermoelectric transport in Ca3Sc2P4O16 (F3)

The bands are VASP's, in r²SCAN, with a Hubbard U where the polymorph has one.

The values are those of state F3-1, which stands for the polymorph. The bands, and any rates of scattering, are those of the calculation of the carriers.

### From the bands alone

The Seebeck coefficient S is the mean entropy that a carrier takes with it, over its charge. It depends on how the time between collisions changes with energy, and not on its size, so with few carriers, all of one kind, the bands nearly settle it. Rigid bands are filled to each doping. Two simple models show how much it hangs on the scattering: one time for all carriers, and a rate in proportion to the density of states, as sound waves give. σ/τ is the conductivity for each second of that one time. A mean S is tr(σS)/tr σ, in which each direction counts by its conductivity, so off-diagonal terms can put it outside the three entries shown. The second model's rate can turn the sign of S, which is that model's doing and no prediction. Where heat excites about as many carriers as the doping gives, electrons and holes cancel in S, which then hangs on the gap and on the ratio of their times.

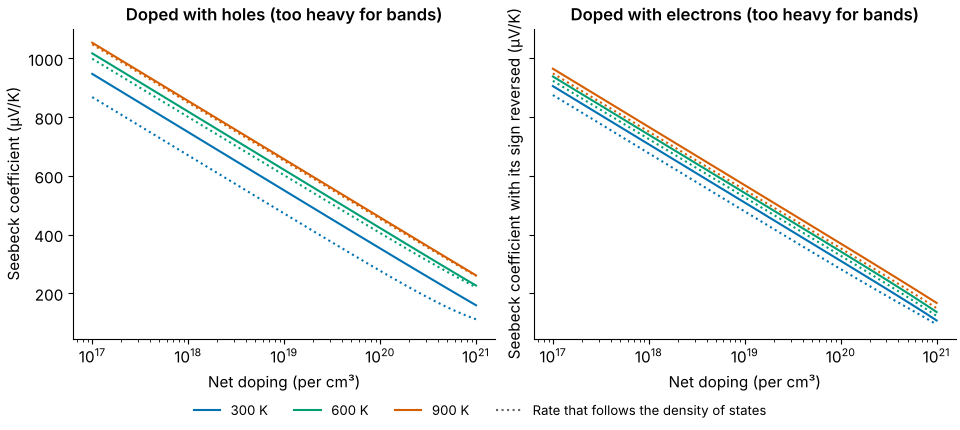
The Seebeck coefficient of Ca3Sc2P4O16 (F3) from its bands alone, for grains side by side. Solid lines give every carrier the same time between collisions, and dotted ones a rate of scattering in proportion to the density of states. Where the carriers are too heavy for bands, the values are only formal.

With holes, which are too heavy for band transport, so that these are formal values, BoltzTraP2's sums give the following, with S in μV/K:

| T (K) | Net doping per cm³ | Fermi level into the band (eV) | S xx | S yy | S zz | Mean S | Mean S in the second model | σ/τ (S/(m s)) |
| --- | --- | --- | --- | --- | --- | --- | --- | --- |
| 300 | 10¹⁷ | −0.233 | +950 | +952 | +945 | +947 | +868 | 1.79×10¹⁴ |
| 300 | 3×10¹⁷ | −0.205 | +855 | +857 | +850 | +853 | +774 | 5.38×10¹⁴ |
| 300 | 10¹⁸ | −0.174 | +752 | +754 | +746 | +749 | +670 | 1.79×10¹⁵ |
| 300 | 3×10¹⁸ | −0.145 | +657 | +659 | +651 | +654 | +575 | 5.37×10¹⁵ |
| 300 | 10¹⁹ | −0.114 | +553 | +555 | +548 | +551 | +472 | 1.79×10¹⁶ |
| 300 | 3×10¹⁹ | −0.086 | +459 | +461 | +453 | +456 | +378 | 5.33×10¹⁶ |
| 300 | 10²⁰ | −0.054 | +357 | +358 | +349 | +353 | +277 | 1.75×10¹⁷ |
| 300 | 3×10²⁰ | −0.024 | +265 | +264 | +254 | +260 | +189 | 4.99×10¹⁷ |
| 300 | 10²¹ | +0.011 | +171 | +164 | +149 | +159 | +111 | 1.43×10¹⁸ |
| 600 | 10¹⁷ | −0.522 | +1055 | +1010 | +986 | +1017 | +999 | 1.07×10¹⁴ |
| 600 | 3×10¹⁷ | −0.465 | +961 | +915 | +891 | +923 | +904 | 3.22×10¹⁴ |
| 600 | 10¹⁸ | −0.403 | +857 | +811 | +788 | +819 | +801 | 1.07×10¹⁵ |
| 600 | 3×10¹⁸ | −0.346 | +762 | +717 | +693 | +724 | +706 | 3.22×10¹⁵ |
| 600 | 10¹⁹ | −0.284 | +659 | +613 | +589 | +620 | +602 | 1.07×10¹⁶ |
| 600 | 3×10¹⁹ | −0.227 | +564 | +518 | +494 | +526 | +508 | 3.21×10¹⁶ |
| 600 | 10²⁰ | −0.164 | +461 | +414 | +390 | +422 | +405 | 1.06×10¹⁷ |
| 600 | 3×10²⁰ | −0.106 | +368 | +320 | +295 | +328 | +314 | 3.13×10¹⁷ |
| 600 | 10²¹ | −0.038 | +269 | +216 | +189 | +226 | +221 | 9.83×10¹⁷ |
| 900 | 10¹⁷ | −0.821 | +1095 | +1032 | +1016 | +1054 | +1048 | 8.71×10¹³ |
| 900 | 3×10¹⁷ | −0.735 | +1000 | +937 | +921 | +959 | +953 | 2.61×10¹⁴ |
| 900 | 10¹⁸ | −0.642 | +897 | +833 | +817 | +855 | +850 | 8.71×10¹⁴ |
| 900 | 3×10¹⁸ | −0.557 | +802 | +739 | +723 | +760 | +755 | 2.61×10¹⁵ |
| 900 | 10¹⁹ | −0.463 | +698 | +635 | +619 | +657 | +651 | 8.71×10¹⁵ |
| 900 | 3×10¹⁹ | −0.378 | +604 | +540 | +524 | +562 | +557 | 2.61×10¹⁶ |
| 900 | 10²⁰ | −0.284 | +500 | +436 | +420 | +458 | +453 | 8.67×10¹⁶ |
| 900 | 3×10²⁰ | −0.197 | +406 | +341 | +325 | +364 | +360 | 2.57×10¹⁷ |
| 900 | 10²¹ | −0.098 | +303 | +236 | +221 | +261 | +259 | 8.30×10¹⁷ |

With four different tenths of the k-points left out of the fit, the mean S at 300 K and 10¹⁹ holes per cm³ is +550.4, +550.5, +551.2 and +550.0.

With electrons, which are too heavy for band transport, so that these are formal values, BoltzTraP2's sums give the following, with S in μV/K:

| T (K) | Net doping per cm³ | Fermi level into the band (eV) | S xx | S yy | S zz | Mean S | Mean S in the second model | σ/τ (S/(m s)) |
| --- | --- | --- | --- | --- | --- | --- | --- | --- |
| 300 | 10¹⁷ | −0.225 | −916 | −879 | −884 | −906 | −875 | 2.38×10¹⁴ |
| 300 | 3×10¹⁷ | −0.196 | −821 | −784 | −789 | −811 | −781 | 7.14×10¹⁴ |
| 300 | 10¹⁸ | −0.165 | −717 | −680 | −686 | −707 | −677 | 2.38×10¹⁵ |
| 300 | 3×10¹⁸ | −0.137 | −623 | −586 | −591 | −613 | −582 | 7.14×10¹⁵ |
| 300 | 10¹⁹ | −0.105 | −519 | −482 | −487 | −509 | −479 | 2.37×10¹⁶ |
| 300 | 3×10¹⁹ | −0.077 | −424 | −388 | −393 | −414 | −385 | 7.09×10¹⁶ |
| 300 | 10²⁰ | −0.045 | −320 | −285 | −289 | −310 | −282 | 2.32×10¹⁷ |
| 300 | 3×10²⁰ | −0.013 | −224 | −192 | −194 | −215 | −191 | 6.63×10¹⁷ |
| 300 | 10²¹ | +0.028 | −113 | −95 | −92 | −107 | −94 | 1.86×10¹⁸ |
| 600 | 10¹⁷ | −0.498 | −940 | −941 | −939 | −939 | −924 | 1.34×10¹⁴ |
| 600 | 3×10¹⁷ | −0.441 | −845 | −847 | −844 | −844 | −829 | 4.03×10¹⁴ |
| 600 | 10¹⁸ | −0.379 | −741 | −743 | −740 | −740 | −725 | 1.34×10¹⁵ |
| 600 | 3×10¹⁸ | −0.322 | −646 | −648 | −645 | −645 | −631 | 4.02×10¹⁵ |
| 600 | 10¹⁹ | −0.260 | −543 | −545 | −542 | −542 | −527 | 1.34×10¹⁶ |
| 600 | 3×10¹⁹ | −0.203 | −448 | −450 | −447 | −447 | −432 | 4.00×10¹⁶ |
| 600 | 10²⁰ | −0.139 | −343 | −346 | −343 | −342 | −328 | 1.32×10¹⁷ |
| 600 | 3×10²⁰ | −0.080 | −246 | −252 | −248 | −246 | −232 | 3.79×10¹⁷ |
| 600 | 10²¹ | −0.008 | −134 | −149 | −144 | −136 | −123 | 1.09×10¹⁸ |
| 900 | 10¹⁷ | −0.786 | −960 | −988 | −981 | −965 | −949 | 8.65×10¹³ |
| 900 | 3×10¹⁷ | −0.701 | −865 | −893 | −886 | −870 | −854 | 2.59×10¹⁴ |
| 900 | 10¹⁸ | −0.607 | −762 | −789 | −782 | −767 | −751 | 8.64×10¹⁴ |
| 900 | 3×10¹⁸ | −0.522 | −667 | −695 | −688 | −672 | −656 | 2.59×10¹⁵ |
| 900 | 10¹⁹ | −0.428 | −563 | −591 | −584 | −568 | −552 | 8.63×10¹⁵ |
| 900 | 3×10¹⁹ | −0.343 | −468 | −496 | −489 | −473 | −457 | 2.58×10¹⁶ |
| 900 | 10²⁰ | −0.249 | −364 | −393 | −386 | −369 | −353 | 8.50×10¹⁶ |
| 900 | 3×10²⁰ | −0.161 | −268 | −299 | −292 | −274 | −257 | 2.46×10¹⁷ |
| 900 | 10²¹ | −0.058 | −159 | −198 | −190 | −167 | −149 | 7.25×10¹⁷ |

With four different tenths of the k-points left out of the fit, the mean S at 300 K and 10¹⁹ electrons per cm³ is −508.8, −508.8, −508.9 and −508.9.

### Limits

The error bar on a Seebeck coefficient from the bands alone is its largest change when a tenth of the k-points is left out of the fit. That covers the sampling alone, and not the functional or the model. No power factor is given for holes. The holes' conductivity mass is over 3 electron masses, so they would go only about an atomic spacing between collisions, and band transport doesn't describe them. No power factor is given for electrons. The electrons' conductivity mass is over 3 electron masses, so they would go only about an atomic spacing between collisions, and band transport doesn't describe them. The holes are so heavy that they may hop, and the Seebeck coefficient of a band then doesn't apply. The electrons are so heavy that they may hop, and the Seebeck coefficient of a band then doesn't apply. The bands are taken as rigid, and as they are at 0 K. Whether the crystal can be doped so far, or survives these temperatures, isn't decided here.
